# Simulated properties of La4Pr3Mo4O24, polymorph S126

The nominal charges in La4Pr3Mo4O24 are La +3, Pr +4, Mo +6 and O -2. A structure search gave the polymorphs and their orderings their names. “The learned potential” is the interatomic potential of that search. PET-MAD and PET-OMat are open learned potentials, and are named wherever they're used. Our DFT code, like VASP, is a plane-wave DFT code. These logs supplement a report on the compound, whose other calculations supply the inputs that aren't derived here.

S159, an ordered state of polymorph S126, as partly relaxed in r²SCAN+rVV10 with no U, in fractional coordinates:
P1; a 5.611, b 8.968, c 10.466, α 105.8, β 104.5, γ 91.3
La 0.594 0.730 0.096
La 0.543 0.253 0.926
La 0.252 0.902 0.369
La 0.396 0.763 0.726
Pr 0.182 0.440 0.194
Pr 0.087 0.008 0.027
Pr 0.707 0.165 0.261
Mo 0.985 0.549 0.896
Mo 0.283 0.317 0.523
Mo 0.743 0.632 0.440
Mo 0.002 0.101 0.653
O 0.689 0.074 0.630
O 0.075 0.370 0.382
O 0.882 0.392 0.751
O 0.555 0.765 0.524
O 0.283 0.478 0.987
O 0.849 0.503 0.031
O 0.590 0.442 0.360
O 0.974 0.618 0.582
O 0.112 0.916 0.589
O 0.461 0.189 0.437
O 0.927 0.942 0.191
O 0.906 0.684 0.325
O 0.740 0.684 0.882
O 0.385 0.233 0.114
O 0.120 0.121 0.836
O 0.419 0.957 0.194
O 0.396 0.671 0.258
O 0.681 0.992 0.854
O 0.989 0.146 0.476
O 0.287 0.267 0.691
O 0.200 0.721 0.902
O 0.542 0.968 0.951
O 0.452 0.497 0.613
O 0.894 0.227 0.105
La has 8 O at 2.35–2.80 Å; Pr has 7 or 8 O at 2.22–2.72 Å; Mo has 4 or 5 O at 1.71–2.10 Å, not counting any longer bonds; O–O contacts of 1.48 Å.
By those neighbours, the La polyhedra share edges with one another and form a three-dimensional network; the Pr polyhedra share edges with one another and form chains; the Mo polyhedra share edges with one another and form isolated groups. All the bonds between cations and anions together form a three-dimensional network.

A calculation below may use another cell or other axes, or relax the structure again.

## Magnetism of La4Pr3Mo4O24, polymorph S126

These runs look for the magnetic ground state. They fix a Hubbard U, try several fillings of the open shells, and go on to compare spin orders where there are any to compare.

Starting structure, polymorph S126 (state S196), from a relaxation in r²SCAN+rVV10 that didn't meet its tolerances
atoms  volume (Å³ an atom)
35     14.026

Our DFT code, linear response in r²SCAN+U, polymorph S126, in a first state, with U in = Pr 4.0 eV, cell repeated 2×1×1
Crystal: 70 atoms, lattice volume = 981.855 Å³
The response gave no U.

Mean energy of the shell's filled levels (eV), polymorph S126, and the U at which r²SCAN+U meets HSE06: U in + (HSE06 − at U in) / (at U in + 1 − at U in)
element  measured from                      HSE06  at U in  at U in + 1  U (eV)
Pr       the mean of the filled O p levels  2.083  1.377    1.06         1.78

Our DFT code, linear response in r²SCAN+U, polymorph S126, in the lowest state of the search below, with U in = Pr 1.78 eV, cell repeated 2×1×1
Crystal: 70 atoms, lattice volume = 981.855 Å³
The response gave no U.

Mean energy of the shell's filled levels (eV), polymorph S126, and the U at which r²SCAN+U meets HSE06: U in + (HSE06 − at U in) / (at U in + 1 − at U in)
element  measured from                      HSE06  at U in  at U in + 1  U (eV)
Pr       the mean of the filled O p levels  2.083  2.104    1.751        1.84

U by element, polymorph S126. The U used comes from the state before the last search, as the mean over that element's sites, and the last column is how far it moves when recalculated in that search's lowest state
element  U used (eV)  from              change (eV)
Pr       1.78         matched to HSE06  0.06

Occupation-matrix control in r²SCAN+U, polymorph S126, Pr with 1 electrons on two of the cell's three Pr ions, over which the whole cell's energy is shared, while the others start as they last ended: 11 of 11 starts converged, and the lowest 10 end within 1 meV an ion of each other.

above lowest (eV an ion)  gap (eV)  moments (μB)
0.0000                    0.19      O |m| 0.00 to 0.11 Pr |m| 1.61 to 1.78

Occupation-matrix control in r²SCAN+U, polymorph S126, Pr with 2 electrons on one of the cell's three Pr ions, over which the whole cell's energy is shared, while the others start as they last ended: 38 of 38 starts converged, and the lowest 22 end within 1 meV an ion of each other.

above lowest (eV an ion)  gap (eV)  moments (μB)
0.0000                    0.19      O |m| 0.00 to 0.11 Pr |m| 1.61 to 1.78

The routes to the ground state at that U, polymorph S126. Each is named for its start, which the run is free to leave. The fillings tried have the nominal charge's count of electrons, or one within an electron of it. Where none of them beat the state that the search began with, an element's lowest filling is that state's
route                          E (eV)         gap (eV)  moments (μB)
lowest of all                  -79460.0       0.192     O |m| 0.00 to 0.11 Pr +1.65,+1.78,+1.61
each element's lowest filling  -79459.99994   0.193     O |m| 0.00 to 0.11 Pr +1.65,+1.78,+1.61
Our code's search              -79460.0       0.191     O |m| 0.00 to 0.11 Pr +1.65,+1.78,+1.61
U-ramping                      not converged            none

Unlike fillings after relaxation of the cell and atoms in r²SCAN+U+D4, polymorph S126. The spin orders are calculated on filling 1
state      atoms  volume (Å³ an atom)  space group  E (eV)        gap (eV)  moments (μB)
filling 1  35     14.142               P1           -79463.13041  0.216     O |m| 0.00 to 0.11 Pr +1.66,+1.80,+1.60
filling 2  35     14.149               P1           -79463.11242  0.165     O |m| 0.00 to 0.11 Pr +1.69,+1.80,+1.57
filling 3  35     14.122               P1           -79463.11375  0.292     O |m| 0.00 to 0.12 Pr +1.60,+1.85,+1.57

The same in HSE06+D4, polymorph S126
state      E (eV)        gap (eV)  moments (μB)
filling 1  -79318.11301  0.696     O |m| 0.00 to 0.12 Pr +1.62,+1.86,+1.52
filling 2  -79318.12199  0.714     Pr +1.86,+1.90,+1.16

The primitive cell to which the supercells and wavevectors below refer, and its spins, polymorph S126
a =   5.6017  -0.0200   0.0139  (Å; length 5.602)
b =  -0.1780   9.0989  -0.0683  (Å; length 9.101)
c =  -2.7336  -2.9271   9.7268  (Å; length 10.519)
element  fractional position   moment (μB)
Pr       0.5968 0.7240 0.1037  +1.66
Pr       0.0713 0.9900 0.0256  +1.80
Pr       0.7032 0.1487 0.2635  +1.60

Collinear spin orders in r²SCAN+U, polymorph S126, with the occupation matrices held (which in tests changed such energies by up to about a third): the lowest 14 of 32, each against parallel spins in its own supercell (rows of the matrix on the primitive cell)
supercell    spins   above parallel (meV a primitive cell)  gap (eV)
100/010/002  uuuddd  0.050                                  0.17
100/020/001  uudddu  0.055                                  0.18
100/011/002  uudddu  0.101                                  0.18
101/011/002  uudddu  16.842                                 0.28
110/020/001  uudddu  16.855                                 0.28
101/010/002  uuuddd  16.883                                 0.27
200/010/001  uuuddd  16.901                                 0.27
110/020/001  uddduu  42.963                                 0.23
101/011/002  uddduu  42.980                                 0.23
200/010/001  ududud  43.006                                 0.22
101/010/002  ududud  43.016                                 0.22
100/010/002  ududud  94.293                                 0.00
100/010/001  udu     94.318                                 0.00
100/011/002  uddduu  94.952                                 0.00

The order that is called the lowest from here on, polymorph S126
uuu in 100/010/001

The lowest order after its own relaxation in r²SCAN+U+D4, polymorph S126
state         atoms  volume (Å³ an atom)  space group  E (eV)        gap (eV)  moments (μB)
lowest order  35     14.142               P1           -79463.13041  0.215     O |m| 0.00 to 0.11 Pr +1.66,+1.80,+1.60



Our DFT code, the run with spin–orbit coupling, polymorph S126. Fully relativistic potentials give this energy a zero of its own.
r²SCAN+U gives a shell that isn't half full too little orbital moment, in an f shell by several times, so its orbital and total moments here are unreliable
Magnetization: |M| = 4.9612 μB,  M = (+4.9612, -0.0023, +0.0027) μB
E sigma→0 (E₀):  -79334.585902 eV
--- Hubbard shell moments (per corrected site; Tr N in electrons; μ in μ_B) ---
  shell 0 (Pr): Tr N=2.1146  μ_S=(+1.7162, -0.0009, -0.0004)  μ_L=(-0.3669, +0.0049, +0.0091)  μ=(+1.3494, +0.0040, +0.0088)
  shell 1 (Pr): Tr N=2.1685  μ_S=(+1.8545, +0.0002, +0.0006)  μ_L=(-0.3489, -0.0158, -0.0064)  μ=(+1.5056, -0.0156, -0.0058)
  shell 2 (Pr): Tr N=2.0839  μ_S=(+1.6665, -0.0011, -0.0000)  μ_L=(-0.3736, +0.0084, +0.0046)  μ=(+1.2929, +0.0073, +0.0046)

Our DFT code, high-frequency dielectric response in HSE06, polymorph S126
The run gave no tensor, so it sets no share of exact exchange, and the final method is HSE06+D4.

On the structure relaxed in HSE06+D4, polymorph S126 (35 atoms, P1, 13.898 Å³ an atom). The gaps are between the points of a coarse k-mesh, and so are upper limits
method and order        E (eV)        gap (eV)  net moment (μB)  moments (μB)
HSE06+D4, lowest order  -79318.59851  2.008     5.0              Pr +1.89,+1.91,+1.05

The lowest order's own cell after that relaxation, and its moments over 0.3 μB, polymorph S126
a =   5.5699  -0.0107  -0.0183  (Å; length 5.570)
b =  -0.1616   9.0889  -0.0423  (Å; length 9.090)
c =  -2.7786  -2.9026   9.6315  (Å; length 10.436)
element  fractional position   moment (μB)
Pr       0.6072 0.7170 0.1086  +1.89
Pr       0.0712 0.9841 0.0218  +1.91
Pr       0.7032 0.1381 0.2561  +1.05

### Limits

An order is the lowest only among the collinear ones that were tried, and on the one state of the open shells that they started from. Any temperature is for classical spins with fitted couplings. For an open f shell that isn't half filled, those leave out the shell's large anisotropy, and the temperature is no prediction.

## Molecular dynamics of La4Pr3Mo4O24, polymorph S126

Classical molecular dynamics in a learned interatomic potential, by velocity Verlet with stochastic rescaling of the velocities and of the cell, which sample the constant-temperature, constant-pressure ensemble. It asks whether the structure survives heat, where it melts, and how its atoms move. The nuclei are classical, which overstates the heat capacity and the expansion of light or stiffly bound atoms near room temperature, and understates their motion. The potential has no explicit electrons or spins. The runs last tens of picoseconds in small boxes, so surviving them shows that nothing happens quickly, and says nothing of slow decomposition.

### The box

Relaxed again in the learned potential, the cell has 35 atoms, with a = 5.645, b = 8.950 and c = 10.523 Å, α = 105.1°, β = 104.8° and γ = 92.0°. Its volume is 14.090 Å³ per atom, 1.0% more than in r²SCAN+rVV10. This is the smallest cell with its shortest edges, and all directions below refer to it.

| Atom | Element | x | y | z |
| --- | --- | --- | --- | --- |
| 1 | O | 0.7026 | 0.0637 | 0.6183 |
| 2 | O | 0.0844 | 0.3723 | 0.3822 |
| 3 | O | 0.8768 | 0.4026 | 0.7584 |
| 4 | O | 0.5481 | 0.7576 | 0.5207 |
| 5 | O | 0.2810 | 0.4775 | 0.9895 |
| 6 | O | 0.8511 | 0.5058 | 0.0357 |
| 7 | O | 0.5909 | 0.4407 | 0.3574 |
| 8 | O | 0.9772 | 0.6165 | 0.5829 |
| 9 | O | 0.1323 | 0.9132 | 0.5920 |
| 10 | O | 0.4681 | 0.1912 | 0.4411 |
| 11 | O | 0.9220 | 0.9420 | 0.1905 |
| 12 | O | 0.8835 | 0.6984 | 0.3301 |
| 13 | O | 0.7517 | 0.6953 | 0.8918 |
| 14 | O | 0.3772 | 0.2339 | 0.1118 |
| 15 | O | 0.1163 | 0.1188 | 0.8323 |
| 16 | O | 0.4133 | 0.9521 | 0.1936 |
| 17 | O | 0.3611 | 0.6595 | 0.2497 |
| 18 | O | 0.6724 | 0.9985 | 0.8493 |
| 19 | O | 0.0046 | 0.1392 | 0.4728 |
| 20 | O | 0.2855 | 0.2692 | 0.6921 |
| 21 | O | 0.2078 | 0.7204 | 0.9029 |
| 22 | O | 0.5350 | 0.9739 | 0.9475 |
| 23 | O | 0.4586 | 0.4953 | 0.6151 |
| 24 | O | 0.8956 | 0.2326 | 0.1052 |
| 25 | Mo | 0.9870 | 0.5545 | 0.9023 |
| 26 | Mo | 0.2876 | 0.3166 | 0.5216 |
| 27 | Mo | 0.7421 | 0.6309 | 0.4442 |
| 28 | Mo | 0.0148 | 0.0935 | 0.6499 |
| 29 | La | 0.5918 | 0.7330 | 0.0994 |
| 30 | La | 0.5382 | 0.2555 | 0.9275 |
| 31 | La | 0.2445 | 0.9026 | 0.3660 |
| 32 | La | 0.4032 | 0.7623 | 0.7293 |
| 33 | Pr | 0.1853 | 0.4311 | 0.1879 |
| 34 | Pr | 0.0784 | 0.0031 | 0.0227 |
| 35 | Pr | 0.7117 | 0.1647 | 0.2643 |

It was repeated 3×2×2 times, which gives 420 atoms and a box 16.3 Å wide at its narrowest. The time step was 2 fs, set by the lightest atom.

### Heating until it flows

Three independent runs began at 100 K and were heated at 20 K/ps at zero pressure, with the cell free to change size and shape. The first run's table has every element. Each row is a mean over 2 ps. An element's order is the projection of its 20 strongest Bragg amplitudes on those of the crystal at rest, Re Σ F(hkl) F₀(hkl)* / Σ |F₀(hkl)|². Vibration lowers it gently, and melting takes it to 0. Its move is the mean squared shift, in Å², of its atoms' mean positions since two rows before. The order counts as lost from where its mean over the atoms stays under 0.25, which sliding layers or turning groups can bring about too. The box flows from where every element's move stays over 1.5 Å².

| T (K) | Enthalpy (meV/atom) | V (Å³/atom) | O order | Mo order | La order | Pr order | Mean order | O move | Mo move | La move | Pr move |
| --- | --- | --- | --- | --- | --- | --- | --- | --- | --- | --- | --- |
| 120 | 0.0 | 14.184 | 0.99 | 0.99 | 0.99 | 0.99 | 0.99 | 0.00 | 0.00 | 0.00 | 0.00 |
| 160 | 11.7 | 14.165 | 0.98 | 0.99 | 0.99 | 0.99 | 0.99 | 0.00 | 0.00 | 0.00 | 0.00 |
| 200 | 21.9 | 14.191 | 0.97 | 0.99 | 0.99 | 0.99 | 0.98 | 0.00 | 0.00 | 0.00 | 0.00 |
| 240 | 31.6 | 14.233 | 0.97 | 0.99 | 0.99 | 0.99 | 0.97 | 0.00 | 0.00 | 0.00 | 0.00 |
| 280 | 42.5 | 14.226 | 0.96 | 0.98 | 0.99 | 0.99 | 0.97 | 0.00 | 0.00 | 0.00 | 0.00 |
| 320 | 52.9 | 14.227 | 0.96 | 0.98 | 0.99 | 0.99 | 0.97 | 0.01 | 0.00 | 0.00 | 0.00 |
| 360 | 62.2 | 14.274 | 0.95 | 0.98 | 0.98 | 0.99 | 0.96 | 0.01 | 0.00 | 0.00 | 0.00 |
| 400 | 73.2 | 14.266 | 0.95 | 0.98 | 0.98 | 0.99 | 0.96 | 0.01 | 0.01 | 0.00 | 0.00 |
| 440 | 83.4 | 14.324 | 0.94 | 0.98 | 0.98 | 0.98 | 0.96 | 0.01 | 0.00 | 0.00 | 0.00 |
| 480 | 93.4 | 14.335 | 0.93 | 0.98 | 0.98 | 0.98 | 0.95 | 0.01 | 0.00 | 0.00 | 0.00 |
| 520 | 102.9 | 14.326 | 0.93 | 0.97 | 0.98 | 0.98 | 0.95 | 0.00 | 0.00 | 0.00 | 0.00 |
| 560 | 116.5 | 14.370 | 0.92 | 0.97 | 0.97 | 0.98 | 0.94 | 0.00 | 0.00 | 0.00 | 0.00 |
| 600 | 129.2 | 14.393 | 0.92 | 0.97 | 0.97 | 0.98 | 0.94 | 0.00 | 0.00 | 0.00 | 0.00 |
| 640 | 140.9 | 14.398 | 0.91 | 0.97 | 0.97 | 0.97 | 0.93 | 0.00 | 0.00 | 0.00 | 0.00 |
| 680 | 150.3 | 14.406 | 0.90 | 0.96 | 0.96 | 0.97 | 0.92 | 0.00 | 0.00 | 0.00 | 0.00 |
| 720 | 157.4 | 14.457 | 0.90 | 0.96 | 0.96 | 0.97 | 0.92 | 0.01 | 0.00 | 0.00 | 0.00 |
| 760 | 175.3 | 14.491 | 0.89 | 0.96 | 0.96 | 0.97 | 0.91 | 0.00 | 0.00 | 0.00 | 0.00 |
| 800 | 182.2 | 14.527 | 0.89 | 0.96 | 0.96 | 0.97 | 0.91 | 0.00 | 0.00 | 0.00 | 0.00 |
| 840 | 193.2 | 14.563 | 0.89 | 0.96 | 0.96 | 0.97 | 0.92 | 0.00 | 0.00 | 0.00 | 0.00 |
| 880 | 212.0 | 14.544 | 0.86 | 0.95 | 0.95 | 0.97 | 0.89 | 0.01 | 0.00 | 0.00 | 0.00 |
| 920 | 216.1 | 14.506 | 0.87 | 0.95 | 0.96 | 0.97 | 0.90 | 0.01 | 0.00 | 0.00 | 0.00 |
| 960 | 225.5 | 14.612 | 0.86 | 0.95 | 0.95 | 0.96 | 0.89 | 0.01 | 0.00 | 0.00 | 0.00 |
| 1000 | 234.3 | 14.623 | 0.84 | 0.94 | 0.94 | 0.96 | 0.88 | 0.07 | 0.00 | 0.00 | 0.00 |
| 1040 | 246.1 | 14.615 | 0.84 | 0.95 | 0.94 | 0.96 | 0.88 | 0.07 | 0.00 | 0.00 | 0.00 |
| 1080 | 267.7 | 14.651 | 0.81 | 0.94 | 0.94 | 0.95 | 0.85 | 0.08 | 0.02 | 0.01 | 0.01 |
| 1120 | 274.4 | 14.697 | 0.79 | 0.92 | 0.93 | 0.95 | 0.84 | 0.16 | 0.04 | 0.01 | 0.01 |
| 1160 | 285.0 | 14.729 | 0.77 | 0.89 | 0.92 | 0.94 | 0.81 | 0.18 | 0.05 | 0.01 | 0.01 |
| 1200 | 308.3 | 14.802 | 0.73 | 0.90 | 0.92 | 0.94 | 0.79 | 0.15 | 0.03 | 0.01 | 0.01 |
| 1240 | 316.6 | 14.920 | 0.74 | 0.90 | 0.92 | 0.94 | 0.80 | 0.28 | 0.03 | 0.01 | 0.01 |
| 1280 | 333.5 | 14.927 | 0.68 | 0.87 | 0.90 | 0.93 | 0.75 | 0.34 | 0.08 | 0.02 | 0.03 |
| 1320 | 347.4 | 14.905 | 0.64 | 0.85 | 0.90 | 0.92 | 0.72 | 0.48 | 0.10 | 0.03 | 0.03 |
| 1360 | 352.4 | 14.918 | 0.57 | 0.80 | 0.88 | 0.92 | 0.66 | 0.67 | 0.13 | 0.03 | 0.05 |
| 1400 | 362.2 | 14.888 | 0.56 | 0.81 | 0.89 | 0.91 | 0.65 | 0.56 | 0.13 | 0.03 | 0.02 |
| 1440 | 395.7 | 15.035 | 0.49 | 0.76 | 0.86 | 0.89 | 0.60 | 0.70 | 0.11 | 0.04 | 0.04 |
| 1480 | 406.9 | 15.206 | 0.50 | 0.74 | 0.85 | 0.90 | 0.60 | 0.69 | 0.13 | 0.05 | 0.03 |
| 1520 | 418.3 | 15.173 | 0.45 | 0.72 | 0.84 | 0.88 | 0.57 | 0.78 | 0.15 | 0.04 | 0.03 |
| 1560 | 416.1 | 15.042 | 0.51 | 0.79 | 0.87 | 0.90 | 0.62 | 0.89 | 0.11 | 0.04 | 0.03 |
| 1600 | 429.9 | 15.106 | 0.47 | 0.79 | 0.87 | 0.90 | 0.59 | 0.98 | 0.17 | 0.07 | 0.04 |
| 1640 | 431.1 | 15.124 | 0.46 | 0.76 | 0.84 | 0.89 | 0.57 | 0.62 | 0.07 | 0.06 | 0.03 |
| 1680 | 463.6 | 15.329 | 0.42 | 0.73 | 0.82 | 0.87 | 0.54 | 0.87 | 0.13 | 0.06 | 0.06 |
| 1720 | 464.7 | 15.193 | 0.45 | 0.74 | 0.84 | 0.88 | 0.57 | 1.23 | 0.13 | 0.07 | 0.07 |
| 1760 | 498.1 | 15.365 | 0.43 | 0.74 | 0.83 | 0.87 | 0.55 | 1.18 | 0.15 | 0.07 | 0.08 |
| 1800 | 514.5 | 15.443 | 0.43 | 0.73 | 0.82 | 0.86 | 0.55 | 1.17 | 0.13 | 0.06 | 0.04 |
| 1840 | 513.9 | 15.512 | 0.39 | 0.68 | 0.78 | 0.86 | 0.51 | 1.98 | 0.16 | 0.08 | 0.07 |
| 1880 | 526.4 | 15.489 | 0.37 | 0.67 | 0.76 | 0.84 | 0.49 | 2.19 | 0.27 | 0.11 | 0.07 |
| 1920 | 555.6 | 15.474 | 0.40 | 0.68 | 0.77 | 0.86 | 0.51 | 1.96 | 0.20 | 0.13 | 0.10 |
| 1960 | 567.1 | 15.691 | 0.35 | 0.66 | 0.74 | 0.82 | 0.47 | 2.92 | 0.30 | 0.12 | 0.08 |
| 2000 | 571.7 | 15.864 | 0.33 | 0.62 | 0.70 | 0.81 | 0.44 | 3.07 | 0.25 | 0.12 | 0.10 |
| 2040 | 587.3 | 15.584 | 0.36 | 0.65 | 0.74 | 0.82 | 0.47 | 3.15 | 0.31 | 0.12 | 0.12 |
| 2080 | 594.0 | 15.786 | 0.32 | 0.64 | 0.73 | 0.81 | 0.45 | 2.76 | 0.32 | 0.15 | 0.13 |
| 2120 | 636.2 | 16.229 | 0.29 | 0.59 | 0.68 | 0.75 | 0.41 | 3.92 | 0.38 | 0.20 | 0.22 |
| 2160 | 675.1 | 16.322 | 0.28 | 0.58 | 0.66 | 0.77 | 0.40 | 4.44 | 0.52 | 0.30 | 0.20 |
| 2200 | 687.6 | 16.770 | 0.16 | 0.39 | 0.49 | 0.61 | 0.26 | 5.63 | 1.12 | 0.70 | 0.50 |
| 2240 | 693.9 | 17.047 | 0.12 | 0.32 | 0.38 | 0.51 | 0.21 | 6.50 | 1.46 | 0.83 | 0.78 |
| 2280 | 703.4 | 16.977 | 0.09 | 0.28 | 0.33 | 0.45 | 0.17 | 5.99 | 2.29 | 1.08 | 0.84 |
| 2320 | 721.6 | 17.551 | 0.05 | 0.16 | 0.19 | 0.30 | 0.10 | 6.98 | 3.53 | 2.75 | 2.17 |
| 2360 | 746.4 | 17.786 | 0.02 | 0.08 | 0.08 | 0.11 | 0.04 | 8.66 | 4.34 | 3.90 | 2.70 |
| 2400 | 773.1 | 17.844 | 0.00 | 0.04 | 0.03 | 0.06 | 0.01 | 10.27 | 5.40 | 6.30 | 3.62 |
| 2440 | 807.2 | 18.101 | 0.00 | -0.01 | -0.01 | 0.07 | 0.00 | 11.57 | 5.52 | 6.72 | 5.18 |
| 2480 | 838.8 | 17.986 | -0.01 | -0.02 | -0.01 | 0.03 | -0.01 | 13.09 | 6.40 | 7.65 | 8.01 |
| 2520 | 849.1 | 18.357 | 0.00 | -0.02 | -0.01 | 0.05 | 0.00 | 13.94 | 7.05 | 9.30 | 7.65 |

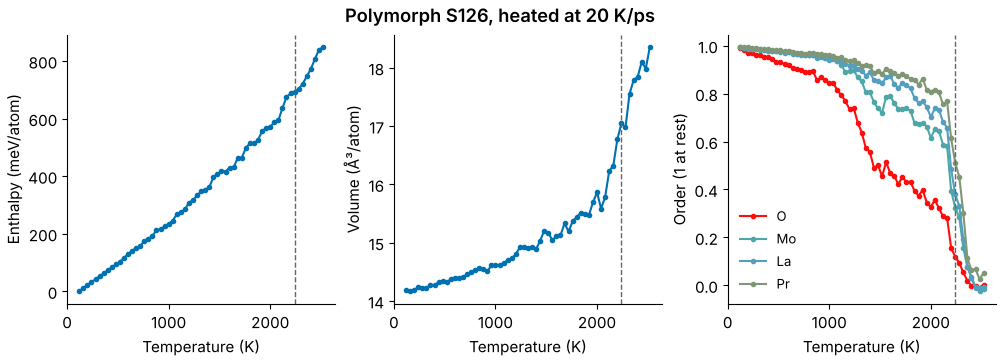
The enthalpy (from the first point), volume and each element's order as polymorph S126 is heated at 20 K/ps in the learned potential. The dashed line, at 2240 K, is where the order's mean over the atoms falls under 0.25 for good.

Heated at 20 K/ps, the crystal lost its order at about 2240 K, and all its atoms flowed from about 2320 K. A perfect crystal with no surface superheats at this rate, so it would melt below where it flowed.

Another run, with the order's mean over the atoms, and the least move among the elements:

| T (K) | Enthalpy (meV/atom) | V (Å³/atom) | Mean order | Move |
| --- | --- | --- | --- | --- |
| 120 | 0.0 | 14.158 | 0.99 | 0.00 |
| 160 | 8.6 | 14.177 | 0.99 | 0.00 |
| 200 | 19.7 | 14.191 | 0.98 | 0.00 |
| 240 | 32.5 | 14.218 | 0.98 | 0.00 |
| 280 | 40.0 | 14.213 | 0.97 | 0.00 |
| 320 | 51.6 | 14.263 | 0.96 | 0.00 |
| 360 | 64.0 | 14.233 | 0.96 | 0.00 |
| 400 | 72.5 | 14.272 | 0.96 | 0.00 |
| 440 | 81.8 | 14.281 | 0.96 | 0.00 |
| 480 | 96.1 | 14.352 | 0.95 | 0.00 |
| 520 | 107.9 | 14.373 | 0.94 | 0.00 |
| 560 | 118.4 | 14.329 | 0.94 | 0.00 |
| 600 | 130.8 | 14.414 | 0.94 | 0.00 |
| 640 | 141.1 | 14.407 | 0.93 | 0.00 |
| 680 | 153.4 | 14.424 | 0.91 | 0.00 |
| 720 | 159.3 | 14.436 | 0.92 | 0.00 |
| 760 | 167.9 | 14.475 | 0.91 | 0.00 |
| 800 | 189.0 | 14.533 | 0.91 | 0.00 |
| 840 | 196.4 | 14.515 | 0.90 | 0.00 |
| 880 | 203.7 | 14.533 | 0.90 | 0.00 |
| 920 | 214.9 | 14.584 | 0.88 | 0.00 |
| 960 | 220.1 | 14.607 | 0.88 | 0.01 |
| 1000 | 237.1 | 14.581 | 0.88 | 0.00 |
| 1040 | 252.9 | 14.736 | 0.87 | 0.01 |
| 1080 | 262.0 | 14.660 | 0.84 | 0.01 |
| 1120 | 274.9 | 14.775 | 0.81 | 0.01 |
| 1160 | 298.2 | 14.872 | 0.76 | 0.02 |
| 1200 | 309.7 | 14.853 | 0.75 | 0.02 |
| 1240 | 319.2 | 14.826 | 0.73 | 0.02 |
| 1280 | 331.9 | 14.853 | 0.70 | 0.02 |
| 1320 | 334.1 | 14.866 | 0.69 | 0.03 |
| 1360 | 345.7 | 14.835 | 0.68 | 0.02 |
| 1400 | 360.2 | 14.952 | 0.66 | 0.02 |
| 1440 | 360.0 | 14.872 | 0.66 | 0.02 |
| 1480 | 368.7 | 14.844 | 0.65 | 0.02 |
| 1520 | 391.3 | 15.027 | 0.64 | 0.01 |
| 1560 | 389.8 | 14.914 | 0.63 | 0.01 |
| 1600 | 421.0 | 15.164 | 0.58 | 0.03 |
| 1640 | 436.2 | 14.994 | 0.59 | 0.02 |
| 1680 | 454.8 | 15.198 | 0.57 | 0.03 |
| 1720 | 470.6 | 15.134 | 0.54 | 0.03 |
| 1760 | 498.4 | 15.419 | 0.54 | 0.05 |
| 1800 | 503.6 | 15.384 | 0.50 | 0.05 |
| 1840 | 517.7 | 15.413 | 0.50 | 0.08 |
| 1880 | 548.6 | 15.866 | 0.48 | 0.11 |
| 1920 | 553.7 | 15.880 | 0.48 | 0.06 |
| 1960 | 578.7 | 15.602 | 0.48 | 0.10 |
| 2000 | 576.0 | 15.742 | 0.46 | 0.07 |
| 2040 | 604.7 | 15.911 | 0.44 | 0.13 |
| 2080 | 617.0 | 15.692 | 0.43 | 0.15 |
| 2120 | 651.1 | 16.041 | 0.31 | 0.46 |
| 2160 | 679.1 | 16.595 | 0.17 | 1.13 |
| 2200 | 721.8 | 17.217 | 0.11 | 2.96 |
| 2240 | 728.3 | 17.647 | 0.03 | 3.26 |
| 2280 | 748.7 | 17.667 | 0.02 | 3.26 |
| 2320 | 775.1 | 17.745 | 0.00 | 4.31 |
| 2360 | 779.1 | 18.104 | 0.02 | 5.07 |
| 2400 | 777.6 | 17.879 | 0.00 | 5.12 |

Another run, with the order's mean over the atoms, and the least move among the elements:

| T (K) | Enthalpy (meV/atom) | V (Å³/atom) | Mean order | Move |
| --- | --- | --- | --- | --- |
| 120 | 0.0 | 14.147 | 0.99 | 0.00 |
| 160 | 9.8 | 14.156 | 0.98 | 0.00 |
| 200 | 19.7 | 14.179 | 0.98 | 0.00 |
| 240 | 29.4 | 14.191 | 0.98 | 0.00 |
| 280 | 40.6 | 14.223 | 0.97 | 0.00 |
| 320 | 51.5 | 14.217 | 0.97 | 0.00 |
| 360 | 62.7 | 14.281 | 0.96 | 0.00 |
| 400 | 72.5 | 14.280 | 0.96 | 0.00 |
| 440 | 80.1 | 14.296 | 0.96 | 0.00 |
| 480 | 94.8 | 14.311 | 0.95 | 0.00 |
| 520 | 103.4 | 14.328 | 0.95 | 0.00 |
| 560 | 115.5 | 14.325 | 0.94 | 0.00 |
| 600 | 122.5 | 14.342 | 0.94 | 0.00 |
| 640 | 138.5 | 14.440 | 0.92 | 0.00 |
| 680 | 148.0 | 14.459 | 0.93 | 0.00 |
| 720 | 163.7 | 14.494 | 0.92 | 0.00 |
| 760 | 174.4 | 14.487 | 0.91 | 0.00 |
| 800 | 182.6 | 14.433 | 0.91 | 0.00 |
| 840 | 197.3 | 14.480 | 0.90 | 0.00 |
| 880 | 199.4 | 14.511 | 0.90 | 0.00 |
| 920 | 215.0 | 14.583 | 0.89 | 0.00 |
| 960 | 223.0 | 14.551 | 0.90 | 0.00 |
| 1000 | 238.4 | 14.636 | 0.88 | 0.00 |
| 1040 | 251.1 | 14.631 | 0.87 | 0.00 |
| 1080 | 261.9 | 14.690 | 0.87 | 0.00 |
| 1120 | 267.2 | 14.634 | 0.87 | 0.00 |
| 1160 | 289.0 | 14.724 | 0.83 | 0.01 |
| 1200 | 299.8 | 14.841 | 0.82 | 0.01 |
| 1240 | 316.9 | 14.910 | 0.78 | 0.02 |
| 1280 | 328.6 | 14.963 | 0.77 | 0.01 |
| 1320 | 348.0 | 14.971 | 0.76 | 0.02 |
| 1360 | 354.3 | 14.939 | 0.69 | 0.03 |
| 1400 | 371.3 | 14.872 | 0.67 | 0.03 |
| 1440 | 373.9 | 14.883 | 0.62 | 0.03 |
| 1480 | 393.0 | 14.998 | 0.57 | 0.06 |
| 1520 | 398.5 | 15.005 | 0.60 | 0.03 |
| 1560 | 422.8 | 15.107 | 0.59 | 0.03 |
| 1600 | 425.8 | 15.126 | 0.60 | 0.03 |
| 1640 | 435.3 | 15.178 | 0.60 | 0.02 |
| 1680 | 448.3 | 15.221 | 0.57 | 0.03 |
| 1720 | 473.6 | 15.306 | 0.56 | 0.03 |
| 1760 | 478.4 | 15.419 | 0.54 | 0.04 |
| 1800 | 492.4 | 15.417 | 0.53 | 0.05 |
| 1840 | 516.6 | 15.481 | 0.52 | 0.06 |
| 1880 | 533.5 | 15.681 | 0.50 | 0.06 |
| 1920 | 541.8 | 15.589 | 0.50 | 0.09 |
| 1960 | 560.6 | 15.577 | 0.49 | 0.10 |
| 2000 | 587.4 | 15.955 | 0.43 | 0.11 |
| 2040 | 582.2 | 15.838 | 0.45 | 0.10 |
| 2080 | 618.2 | 15.954 | 0.43 | 0.14 |
| 2120 | 664.7 | 16.212 | 0.39 | 0.18 |
| 2160 | 686.2 | 16.422 | 0.38 | 0.17 |
| 2200 | 684.4 | 16.401 | 0.35 | 0.24 |
| 2240 | 676.9 | 16.460 | 0.36 | 0.28 |
| 2280 | 717.6 | 16.584 | 0.29 | 0.46 |
| 2320 | 737.7 | 17.113 | 0.21 | 1.11 |
| 2360 | 741.2 | 17.379 | 0.11 | 2.01 |
| 2400 | 763.3 | 17.593 | 0.03 | 3.73 |
| 2440 | 797.7 | 17.829 | 0.00 | 4.16 |
| 2480 | 848.5 | 18.521 | 0.01 | 5.11 |
| 2520 | 837.0 | 18.285 | -0.01 | 8.74 |
| 2560 | 859.2 | 18.409 | -0.01 | 6.79 |

Read in the same way, the runs give:

| Run | Order lost (K) | Flows (K) |
| --- | --- | --- |
| 1 | 2240 | 2320 |
| 2 | 2160 | 2200 |
| 3 | 2320 | 2360 |

Over 3 independent heating runs the order was lost at 2240 ± 46 K. That error is the runs' scatter, and leaves out the potential's own. It is the standard error of the mean, or half the step between rows if that is larger.

### The crystal beside its own melt

A second copy of the box was melted, and cooled to 1640 K. That melt and the crystal were each followed there for 8 ps at zero pressure. The enthalpy is from the crystal at rest. Errors are from five blocks, and are doubled, since blocks so short are correlated.

|  | Enthalpy (meV/atom) | V (Å³/atom) |
| --- | --- | --- |
| Crystal | 483.5 ± 7.0 | 15.297 ± 0.109 |
| Melt | 556.2 ± 5.3 | 16.609 ± 0.092 |

So the heat of melting at that temperature is 556.2 − 483.5 = 73 ± 9 meV per atom, and the volume changes by 16.609/15.297 − 1 = 9%. A melt that is thick at that temperature may not have had time to settle, which those errors leave out.

A surface takes away the barrier to melting, so such a melt was stacked on a slab of the crystal 39.3 Å thick, cut across the c axis where that leaves the least dipole. That gave 1260 atoms, 62.2 Å long, with two interfaces of 323 Å². Copies settled for 4 ps at each temperature and then ran for 40 ps at zero pressure. Melting takes up heat and freezing gives it out, so the enthalpy shows which side grows. The table has it in meV per atom, from the mean of each run's first three values.

| Time (ps) | 1320 K | 1490 K | 1650 K | 1820 K | 1980 K | 2150 K |
| --- | --- | --- | --- | --- | --- | --- |
| 1 | 4.9 | -6.1 | -2.2 | 2.2 | -0.5 | -1.7 |
| 3 | -1.0 | 4.5 | 2.5 | -2.8 | 3.8 | -2.6 |
| 5 | -3.9 | 1.6 | -0.2 | 0.6 | -3.3 | 4.3 |
| 7 | -7.4 | -5.2 | -8.5 | -1.6 | -4.1 | -0.4 |
| 9 | -6.4 | -14.3 | -11.6 | 0.2 | 6.7 | 3.7 |
| 11 | 1.4 | -13.2 | -15.4 | 0.0 | 4.0 | 7.4 |
| 13 | 3.0 | -7.6 | -17.8 | -7.9 | 4.4 | 15.0 |
| 15 | -2.7 | -8.5 | -15.8 | -8.0 | 2.1 | 21.2 |
| 17 | 0.8 | -16.8 | -19.5 | -11.5 | -4.8 | 18.1 |
| 19 | -6.1 | -21.8 | -17.9 | -6.8 | 10.4 | 35.3 |
| 21 | -9.2 | -17.8 | -16.7 | -0.5 | 18.6 | 34.2 |
| 23 | -6.4 | -20.1 | -4.6 | -4.1 | 13.9 | 28.6 |
| 25 | -5.1 | -14.2 | -10.3 | -2.7 | 24.1 | 25.5 |
| 27 | -7.9 | -17.6 | -16.6 | -4.2 | 27.6 | 23.7 |
| 29 | -14.0 | -16.1 | -8.7 | 5.6 | 13.8 | 24.4 |
| 31 | -11.5 | -25.1 | -12.6 | -4.7 | 14.6 | 22.8 |
| 33 | -14.3 | -22.8 | -10.3 | -2.6 | 26.7 | 31.2 |
| 35 | -12.0 | -17.1 | -16.7 | -11.3 | 25.1 | 40.7 |
| 37 | -12.9 | -18.4 | -12.0 | 1.5 | 26.1 | 44.1 |
| 39 | -14.4 | -30.7 | -4.5 | 2.3 | 32.9 | 47.6 |

The mean of the last three values, over the heat of melting of 73 meV per atom, is the run's rise, which is about the share of the box that melted between those times. It misses what melted sooner, so it can be small in a hot run whose slab has gone. Its error is from the scatter between successive values, taken 1.6 times since they are correlated. The table also gives the share of each element's atoms in the slab that ended within 1.5 Å of where they began, and the share of the melt's atoms within 0.7 Å of the crystal's lattice, carried on beyond its faces, at the start and at the end. A run melts if its rise is over 6% and over twice its error. If instead no element kept 30% of its places, its slab counts as gone, by melting while it settled, provided that a colder run melted. Otherwise it has only left its places, as sliding would do too. It grows if half the melt ends on the lattice, or if the enthalpy fell by 6% and the share on the lattice rose by 10 points, since a cold melt also gives out heat by relaxing.

| T (K) | Rise (%) | O kept (%) | Mo kept (%) | La kept (%) | Pr kept (%) | Melt on the lattice (%) | Verdict |
| --- | --- | --- | --- | --- | --- | --- | --- |
| 1320 | -18 ± 5 | 46 | 79 | 82 | 82 | 5 to 5 | steady |
| 1490 | -30 ± 8 | 41 | 76 | 88 | 88 | 7 to 8 | steady |
| 1650 | -15 ± 7 | 28 | 72 | 78 | 79 | 7 to 4 | steady |
| 1820 | -3 ± 7 | 19 | 67 | 74 | 75 | 4 to 5 | steady |
| 1980 | 39 ± 9 | 9 | 40 | 52 | 56 | 7 to 6 | melts |
| 2150 | 61 ± 7 | 1 | 3 | 2 | 3 | 4 to 5 | melts |

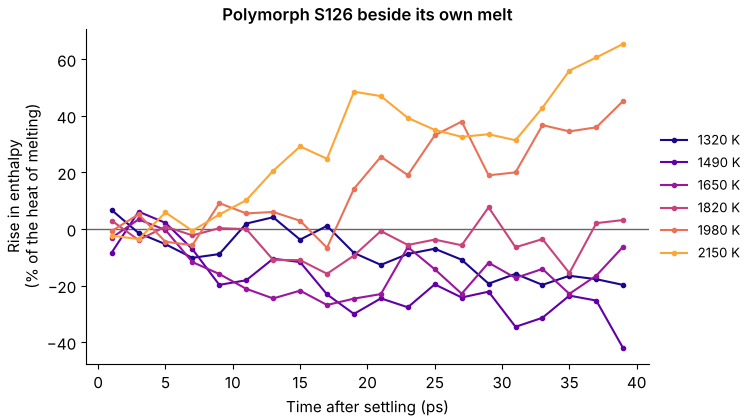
The enthalpy of a box of polymorph S126 and its melt against time, at 6 temperatures, from each run's start and as a share of the heat of melting. A rising line is melting, and a falling one is growth or a relaxing melt. A level line is a slab that neither melts nor grows, or one that has already gone.

Beside its own melt it melted from 1980 K, and at 1820 K did not clearly melt in 40 ps. It was never seen to grow, so the melting point may be well below 1980 K, and below runs in which the slab stood. A complex crystal grows far more slowly than it melts, and a slab this thin can melt a little below the bulk. This is melting to a liquid of the same composition, and a real sample may first split into other compounds, which takes longer than any of these runs.

### Runs at fixed temperatures

Independent runs began from the crystal at rest. Each settled for 10 ps and was measured for 20 ps at zero pressure, and then ran for 20 ps in its mean cell with a weak thermostat, so that the vibrations are undisturbed. The temperatures were chosen from the runs above. The enthalpy is measured from the crystal at rest, and errors are from five blocks.

| T set (K) | T found (K) | Enthalpy (meV/atom) | V (Å³/atom) | a (Å) | b (Å) | c (Å) | α (°) | β (°) | γ (°) |
| --- | --- | --- | --- | --- | --- | --- | --- | --- | --- |
| 300 | 300 | 77.2 ± 0.2 | 14.238 ± 0.005 | 5.664 ± 0.002 | 9.004 ± 0.003 | 10.543 ± 0.006 | 105.23 ± 0.05 | 104.96 ± 0.09 | 91.82 ± 0.03 |
| 675 | 674 | 178.1 ± 0.6 | 14.431 ± 0.016 | 5.679 ± 0.003 | 9.080 ± 0.006 | 10.573 ± 0.008 | 105.28 ± 0.11 | 105.06 ± 0.06 | 91.61 ± 0.06 |
| 1050 | 1056 | 287.0 ± 1.4 | 14.677 ± 0.021 | 5.710 ± 0.007 | 9.166 ± 0.009 | 10.624 ± 0.015 | 105.73 ± 0.17 | 105.14 ± 0.05 | 91.46 ± 0.13 |
| 1450 | 1467 | 414.7 ± 3.0 | 15.015 ± 0.025 | 5.732 ± 0.013 | 9.387 ± 0.012 | 10.561 ± 0.020 | 105.68 ± 0.25 | 105.62 ± 0.11 | 89.51 ± 0.14 |
| 1825 | 1839 | 556.7 ± 3.5 | 15.608 ± 0.033 | 5.816 ± 0.010 | 9.542 ± 0.039 | 10.753 ± 0.049 | 107.12 ± 0.35 | 105.67 ± 0.23 | 90.50 ± 0.22 |

A run that is still changing shows a drift. These are successive tenths of each measured stretch, as the enthalpy in meV per atom and V in Å³ per atom.

| Tenth | 300 K | 675 K | 1050 K | 1450 K | 1825 K |
| --- | --- | --- | --- | --- | --- |
| 1 | 76.0, 14.230 | 175.9, 14.396 | 282.5, 14.576 | 432.5, 15.016 | 548.4, 15.705 |
| 2 | 78.1, 14.236 | 179.9, 14.387 | 284.7, 14.663 | 416.9, 14.860 | 551.5, 15.725 |
| 3 | 78.4, 14.234 | 176.5, 14.447 | 283.2, 14.700 | 421.4, 15.058 | 550.8, 15.605 |
| 4 | 75.4, 14.239 | 180.6, 14.458 | 287.6, 14.780 | 412.1, 15.064 | 551.6, 15.544 |
| 5 | 77.4, 14.226 | 178.0, 14.399 | 291.2, 14.717 | 404.5, 15.049 | 558.3, 15.452 |
| 6 | 78.8, 14.263 | 182.4, 14.415 | 288.1, 14.678 | 409.4, 14.988 | 562.7, 15.638 |
| 7 | 79.0, 14.253 | 175.9, 14.434 | 286.2, 14.637 | 413.2, 15.056 | 548.7, 15.659 |
| 8 | 75.8, 14.252 | 176.5, 14.414 | 284.9, 14.648 | 409.6, 14.909 | 557.9, 15.441 |
| 9 | 75.3, 14.222 | 177.4, 14.479 | 293.2, 14.747 | 418.3, 15.116 | 567.1, 15.663 |
| 10 | 78.1, 14.228 | 177.9, 14.482 | 288.5, 14.630 | 409.2, 15.033 | 569.9, 15.647 |

Straight lines were put through the runs at 300 and 675 K. They take the two coldest runs, and further ones for as long as the framework stands, no element diffuses and the relaxed frame stays within 3 meV per atom of the coldest's (below). A line's slope is Σ (T − T̄) y / Σ (T − T̄)², where T is the temperature found and Σ (T − T̄)² = 69938 K². With y = ln V, the volume's expansion is 2.514/69938 = 36 ± 3 × 10⁻⁶/K. The same for a, b and c gives 7 ± 2, 23 ± 2 and 7 ± 3 × 10⁻⁶/K. With y the enthalpy in meV, the heat capacity is 18861/69938 = 0.2697 meV/K per atom, or 3.13 ± 0.02 k. The errors are from the blocks' errors, or from the points' scatter about the line where that is larger. These are means over that range with classical nuclei, and a classical harmonic crystal has exactly 3 k.

### Whether it survives

The last frame of each run was relaxed at 0 K, cell and all. A crystal that only vibrated returns to its starting energy, one that gathered defects ends above it, and an end below it is a lower structure or distortion that this box can hold. The framework counts as standing if the order's mean over the atoms is over 0.2 and some element's is over 0.3.

| T (K) | O order | Mo order | La order | Pr order | Mean order | Relaxed energy (meV/atom) | Relaxed V (Å³/atom) | Atoms off their sites |
| --- | --- | --- | --- | --- | --- | --- | --- | --- |
| 300 | 0.96 | 0.98 | 0.99 | 0.99 | 0.97 | -1.2 | 14.103 | 0 |
| 675 | 0.89 | 0.96 | 0.96 | 0.97 | 0.92 | -0.8 | 14.089 | 0 |
| 1050 | 0.80 | 0.91 | 0.94 | 0.95 | 0.84 | 4.5 | 14.180 | 12 O, 2 Mo |
| 1450 | 0.48 | 0.74 | 0.86 | 0.91 | 0.59 | 9.8 | 14.021 | 136 O, 9 Mo |
| 1825 | 0.37 | 0.64 | 0.77 | 0.82 | 0.49 | 31.5 | 14.256 | 122 O, 12 Mo, 2 La |

The framework stood for 50 ps at 300, 675, 1050, 1450 and 1825 K. That from 300 K ended 1.2 meV per atom below the starting structure, with every atom near a starting site, and 675 K gave a lower state too. That from 1825 K ended 31.5 meV per atom above the starting structure, with 136 atoms more than 0.7 Å from any starting site of their element, and 1050 and 1450 K gave a higher state too. O diffused through the standing framework at 1825 K, with D = 7.1 × 10⁻⁶ cm²/s at 1825 K. O changed place at 1050 and 1450 K without travelling far, whether by hops, by groups that turn or by a part that slid.

### Thermal motion

The atoms' paths were followed over the last 40 ps of each run.

The mean squared displacement of O, in Å²:

| Time (ps) | 300 K | 675 K | 1050 K | 1450 K | 1825 K |
| --- | --- | --- | --- | --- | --- |
| 0.05 | 0.044 | 0.103 | 0.164 | 0.239 | 0.315 |
| 0.10 | 0.058 | 0.144 | 0.240 | 0.374 | 0.535 |
| 0.15 | 0.068 | 0.168 | 0.291 | 0.484 | 0.735 |
| 0.25 | 0.073 | 0.182 | 0.322 | 0.581 | 0.975 |
| 0.45 | 0.061 | 0.163 | 0.314 | 0.655 | 1.289 |
| 0.75 | 0.061 | 0.155 | 0.308 | 0.722 | 1.614 |
| 1.35 | 0.061 | 0.160 | 0.336 | 0.847 | 2.150 |
| 2.30 | 0.062 | 0.160 | 0.360 | 0.999 | 2.863 |
| 4.00 | 0.064 | 0.163 | 0.396 | 1.229 | 3.852 |
| 6.00 | 0.064 | 0.161 | 0.460 | 1.443 | 4.833 |
| 8.00 | 0.064 | 0.162 | 0.507 | 1.594 | 5.724 |
| 10.00 | 0.064 | 0.160 | 0.568 | 1.708 | 6.505 |
| 12.00 | 0.065 | 0.162 | 0.608 | 1.894 | 7.382 |
| 14.00 | 0.067 | 0.163 | 0.645 | 2.033 | 8.265 |
| 16.00 | 0.063 | 0.166 | 0.713 | 2.126 | 8.943 |

The mean squared displacement of Mo, in Å²:

| Time (ps) | 300 K | 675 K | 1050 K | 1450 K | 1825 K |
| --- | --- | --- | --- | --- | --- |
| 0.05 | 0.012 | 0.028 | 0.043 | 0.062 | 0.079 |
| 0.10 | 0.029 | 0.067 | 0.106 | 0.159 | 0.207 |
| 0.15 | 0.040 | 0.094 | 0.151 | 0.238 | 0.324 |
| 0.25 | 0.041 | 0.099 | 0.169 | 0.295 | 0.454 |
| 0.45 | 0.032 | 0.082 | 0.151 | 0.306 | 0.551 |
| 0.75 | 0.031 | 0.076 | 0.139 | 0.304 | 0.605 |
| 1.35 | 0.031 | 0.078 | 0.149 | 0.327 | 0.682 |
| 2.30 | 0.032 | 0.079 | 0.153 | 0.342 | 0.746 |
| 4.00 | 0.033 | 0.079 | 0.159 | 0.362 | 0.781 |
| 6.00 | 0.034 | 0.078 | 0.171 | 0.371 | 0.794 |
| 8.00 | 0.033 | 0.080 | 0.177 | 0.373 | 0.816 |
| 10.00 | 0.034 | 0.081 | 0.184 | 0.358 | 0.814 |
| 12.00 | 0.034 | 0.080 | 0.189 | 0.392 | 0.811 |
| 14.00 | 0.035 | 0.082 | 0.185 | 0.412 | 0.826 |
| 16.00 | 0.032 | 0.083 | 0.188 | 0.387 | 0.834 |

The mean squared displacement of La, in Å²:

| Time (ps) | 300 K | 675 K | 1050 K | 1450 K | 1825 K |
| --- | --- | --- | --- | --- | --- |
| 0.05 | 0.012 | 0.026 | 0.041 | 0.059 | 0.074 |
| 0.10 | 0.032 | 0.073 | 0.116 | 0.168 | 0.219 |
| 0.15 | 0.042 | 0.100 | 0.165 | 0.250 | 0.345 |
| 0.25 | 0.039 | 0.098 | 0.172 | 0.290 | 0.470 |
| 0.45 | 0.032 | 0.084 | 0.151 | 0.264 | 0.512 |
| 0.75 | 0.030 | 0.075 | 0.135 | 0.257 | 0.527 |
| 1.35 | 0.031 | 0.080 | 0.148 | 0.270 | 0.556 |
| 2.30 | 0.032 | 0.079 | 0.146 | 0.274 | 0.581 |
| 4.00 | 0.032 | 0.081 | 0.147 | 0.273 | 0.611 |
| 6.00 | 0.033 | 0.082 | 0.150 | 0.267 | 0.625 |
| 8.00 | 0.033 | 0.081 | 0.156 | 0.271 | 0.653 |
| 10.00 | 0.033 | 0.082 | 0.142 | 0.272 | 0.632 |
| 12.00 | 0.035 | 0.081 | 0.148 | 0.280 | 0.674 |
| 14.00 | 0.035 | 0.082 | 0.148 | 0.304 | 0.639 |
| 16.00 | 0.031 | 0.079 | 0.152 | 0.278 | 0.632 |

The mean squared displacement of Pr, in Å²:

| Time (ps) | 300 K | 675 K | 1050 K | 1450 K | 1825 K |
| --- | --- | --- | --- | --- | --- |
| 0.05 | 0.011 | 0.026 | 0.040 | 0.056 | 0.072 |
| 0.10 | 0.030 | 0.069 | 0.110 | 0.157 | 0.205 |
| 0.15 | 0.039 | 0.094 | 0.153 | 0.227 | 0.312 |
| 0.25 | 0.038 | 0.097 | 0.162 | 0.264 | 0.412 |
| 0.45 | 0.031 | 0.085 | 0.145 | 0.234 | 0.436 |
| 0.75 | 0.029 | 0.075 | 0.129 | 0.227 | 0.454 |
| 1.35 | 0.030 | 0.078 | 0.140 | 0.235 | 0.465 |
| 2.30 | 0.031 | 0.076 | 0.138 | 0.241 | 0.486 |
| 4.00 | 0.032 | 0.081 | 0.136 | 0.242 | 0.517 |
| 6.00 | 0.033 | 0.080 | 0.142 | 0.252 | 0.521 |
| 8.00 | 0.034 | 0.079 | 0.137 | 0.241 | 0.507 |
| 10.00 | 0.032 | 0.079 | 0.151 | 0.249 | 0.535 |
| 12.00 | 0.034 | 0.079 | 0.149 | 0.241 | 0.526 |
| 14.00 | 0.031 | 0.082 | 0.135 | 0.259 | 0.482 |
| 16.00 | 0.032 | 0.077 | 0.142 | 0.215 | 0.496 |

U is the variance of an atom's position along one direction, for the atoms that kept to one site, with their mean position over each picosecond within 1 Å of it, and B = 8π²U is the thermal factor that diffraction would measure. Their errors are from the scatter among copies of one site, and from how far the run was off its temperature, and are doubled, since the copies don't move independently. The counts and the furthest move compare an atom's mean position in the last picosecond with that in the first, so they leave out vibration and fast turning. D is a sixth of the slope of the mean squared displacement, between a tenth and four tenths of the run. It is resolved if it's over three times its error, from resampling the atoms, and ten atoms went beyond 2 Å, or if it's over twice its error and five went beyond 6 Å. The element then diffuses if two went beyond 6 Å, and otherwise D is an upper limit. Short of that, it changes place if any atom went beyond 2 Å, and strays if over a quarter of its atoms didn't keep to one site. Otherwise it vibrates, off its site if half its atoms ended over 0.5 Å from any.

| T (K) | Element | Atoms | Kept one site | Median from a site (Å) | U (Å²) | B (Å²) | Over 2 Å | Over 6 Å | Furthest (Å) | D (cm²/s) | Verdict |
| --- | --- | --- | --- | --- | --- | --- | --- | --- | --- | --- | --- |
| 300 | O | 288 | 288 | 0.05 | 0.0107 ± 0.0001 | 0.85 ± 0.01 | 0 | 0 | 0.3 | not resolved | vibrates |
| 300 | Mo | 48 | 48 | 0.04 | 0.0056 ± 0.0001 | 0.44 ± 0.01 | 0 | 0 | 0.1 | not resolved | vibrates |
| 300 | La | 48 | 48 | 0.04 | 0.0054 ± 0.0001 | 0.43 ± 0.01 | 0 | 0 | 0.1 | not resolved | vibrates |
| 300 | Pr | 36 | 36 | 0.05 | 0.0053 ± 0.0001 | 0.42 ± 0.01 | 0 | 0 | 0.1 | not resolved | vibrates |
| 675 | O | 288 | 287 | 0.08 | 0.0266 ± 0.0002 | 2.10 ± 0.02 | 0 | 0 | 0.3 | not resolved | vibrates |
| 675 | Mo | 48 | 48 | 0.05 | 0.0132 ± 0.0002 | 1.05 ± 0.02 | 0 | 0 | 0.1 | not resolved | vibrates |
| 675 | La | 48 | 48 | 0.05 | 0.0133 ± 0.0002 | 1.05 ± 0.01 | 0 | 0 | 0.1 | not resolved | vibrates |
| 675 | Pr | 36 | 36 | 0.04 | 0.0132 ± 0.0002 | 1.04 ± 0.01 | 0 | 0 | 0.1 | not resolved | vibrates |
| 1050 | O | 288 | 224 | 0.13 | 0.0482 ± 0.0011 | 3.80 ± 0.09 | 20 | 0 | 4.6 | at most 4.24e-7 ± 8.54e-8 | changes place |
| 1050 | Mo | 48 | 46 | 0.11 | 0.0270 ± 0.0019 | 2.13 ± 0.15 | 0 | 0 | 1.3 | not resolved | vibrates |
| 1050 | La | 48 | 48 | 0.09 | 0.0251 ± 0.0007 | 1.98 ± 0.06 | 0 | 0 | 0.2 | not resolved | vibrates |
| 1050 | Pr | 36 | 36 | 0.08 | 0.0239 ± 0.0006 | 1.89 ± 0.05 | 0 | 0 | 0.2 | not resolved | vibrates |
| 1450 | O | 288 | 79 | 0.71 | 0.0622 ± 0.0021 | 4.91 ± 0.16 | 75 | 0 | 4.7 | at most 1.24e-6 ± 1.50e-7 | changes place |
| 1450 | Mo | 48 | 33 | 0.45 | 0.0503 ± 0.0022 | 3.97 ± 0.17 | 0 | 0 | 1.0 | not resolved | strays |
| 1450 | La | 48 | 48 | 0.24 | 0.0464 ± 0.0018 | 3.67 ± 0.14 | 0 | 0 | 0.5 | not resolved | vibrates |
| 1450 | Pr | 36 | 36 | 0.16 | 0.0406 ± 0.0014 | 3.21 ± 0.11 | 0 | 0 | 0.4 | not resolved | vibrates |
| 1825 | O | 288 | 30 | 0.75 | 0.0944 ± 0.0039 | 7.45 ± 0.31 | 209 | 38 | 14.1 | 7.08e-6 ± 6.18e-7 | diffuses |
| 1825 | Mo | 48 | 26 | 0.45 | 0.1041 ± 0.0065 | 8.22 ± 0.51 | 0 | 0 | 1.7 | not resolved | strays |
| 1825 | La | 48 | 36 | 0.25 | 0.0874 ± 0.0034 | 6.90 ± 0.27 | 0 | 0 | 1.2 | not resolved | vibrates |
| 1825 | Pr | 36 | 34 | 0.30 | 0.0799 ± 0.0031 | 6.31 ± 0.25 | 0 | 0 | 0.8 | not resolved | vibrates |

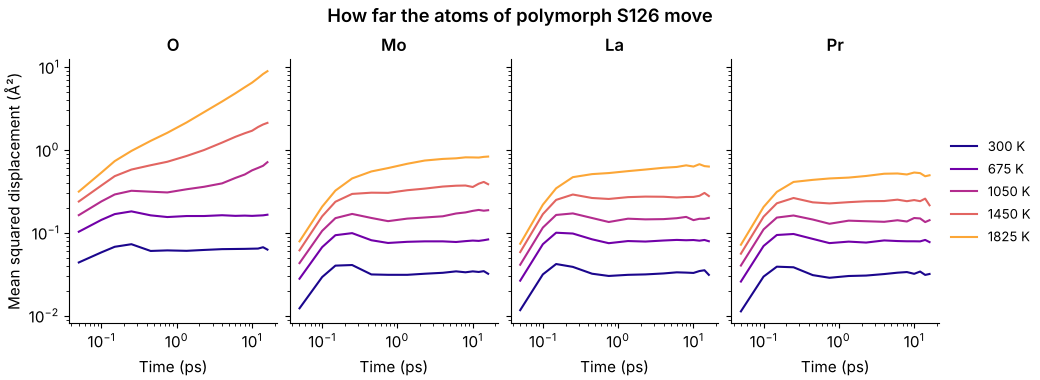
Each element's mean squared displacement against time in polymorph S126, with no defects put in. A level line is bounded motion, such as vibration or a group's turning, and one that keeps rising is hopping, diffusion or the sliding of layers or chains.

### Radial distributions

g(r) is the density of one element's atoms at a distance r from another's, over their mean density. It was gathered in the mean cell in steps of 0.05 Å, and is printed in steps of 0.1 Å from the first that isn't empty.

At 300 K:

| r (Å) | O–O | O–Mo | O–La | O–Pr | Mo–Mo | Mo–La | Mo–Pr | La–La | La–Pr | Pr–Pr |
| --- | --- | --- | --- | --- | --- | --- | --- | --- | --- | --- |
| 1.45 | 0.30 | 0 | 0 | 0 | 0 | 0 | 0 | 0 | 0 | 0 |
| 1.55 | 0.31 | 0 | 0 | 0 | 0 | 0 | 0 | 0 | 0 | 0 |
| 1.65 | 0 | 1.32 | 0 | 0 | 0 | 0 | 0 | 0 | 0 | 0 |
| 1.75 | 0 | 9.51 | 0 | 0 | 0 | 0 | 0 | 0 | 0 | 0 |
| 1.85 | 0 | 6.26 | 0 | 0 | 0 | 0 | 0 | 0 | 0 | 0 |
| 1.95 | 0 | 3.76 | 0 | 0.04 | 0 | 0 | 0 | 0 | 0 | 0 |
| 2.05 | 0 | 1.86 | 0 | 0.60 | 0 | 0 | 0 | 0 | 0 | 0 |
| 2.15 | 0 | 0.47 | 0.02 | 1.31 | 0 | 0 | 0 | 0 | 0 | 0 |
| 2.25 | 0 | 0.11 | 0.67 | 2.62 | 0 | 0 | 0 | 0 | 0 | 0 |
| 2.35 | 0.13 | 0.11 | 3.63 | 5.23 | 0 | 0 | 0 | 0 | 0 | 0 |
| 2.45 | 0.40 | 0.09 | 5.98 | 5.11 | 0 | 0 | 0 | 0 | 0 | 0 |
| 2.55 | 1.14 | 0.07 | 5.51 | 3.32 | 0 | 0 | 0 | 0 | 0 | 0 |
| 2.65 | 1.90 | 0.11 | 3.30 | 1.75 | 0 | 0 | 0 | 0 | 0 | 0 |
| 2.75 | 2.89 | 0.15 | 1.29 | 0.81 | 0 | 0 | 0 | 0 | 0 | 0 |
| 2.85 | 3.13 | 0.23 | 0.45 | 0.61 | 0 | 0 | 0 | 0 | 0 | 0 |
| 2.95 | 2.32 | 0.34 | 0.28 | 0.61 | 0 | 0 | 0 | 0 | 0 | 0 |
| 3.05 | 1.50 | 0.52 | 0.28 | 0.49 | 0.02 | 0 | 0 | 0 | 0 | 0 |
| 3.15 | 1.05 | 0.58 | 0.20 | 0.45 | 1.09 | 0 | 0 | 0 | 0 | 0 |
| 3.25 | 0.70 | 0.51 | 0.19 | 0.36 | 3.05 | 0 | 0.03 | 0 | 0 | 0 |
| 3.35 | 0.58 | 0.54 | 0.13 | 0.19 | 0.57 | 0.06 | 0.98 | 0 | 0 | 0 |
| 3.45 | 0.58 | 0.72 | 0.15 | 0.12 | 0 | 1.25 | 1.82 | 0 | 0 | 0 |
| 3.55 | 0.67 | 0.87 | 0.21 | 0.03 | 0 | 4.33 | 2.21 | 0.01 | 0.09 | 0.53 |
| 3.65 | 0.85 | 0.79 | 0.31 | 0.04 | 0 | 4.16 | 2.11 | 0.11 | 1.13 | 4.27 |
| 3.75 | 0.89 | 0.57 | 0.29 | 0.13 | 0 | 2.58 | 1.96 | 1.51 | 3.97 | 8.48 |
| 3.85 | 0.87 | 0.52 | 0.33 | 0.30 | 0 | 3.10 | 2.11 | 3.52 | 7.19 | 8.21 |
| 3.95 | 0.89 | 0.78 | 0.42 | 0.49 | 0.23 | 4.27 | 1.46 | 3.03 | 8.43 | 6.44 |
| 4.05 | 0.96 | 1.14 | 0.58 | 0.63 | 1.11 | 3.94 | 2.75 | 2.08 | 5.41 | 1.87 |
| 4.15 | 1.04 | 1.34 | 0.85 | 0.85 | 2.70 | 2.42 | 3.38 | 2.70 | 2.59 | 0.28 |
| 4.25 | 1.07 | 1.52 | 1.08 | 1.03 | 2.99 | 1.25 | 2.25 | 2.58 | 1.72 | 0 |
| 4.35 | 1.01 | 1.70 | 1.31 | 1.11 | 2.13 | 0.99 | 0.69 | 1.75 | 1.37 | 0 |
| 4.45 | 0.91 | 1.84 | 1.50 | 1.44 | 1.43 | 0.88 | 0.13 | 0.65 | 0.87 | 0 |
| 4.55 | 0.79 | 1.84 | 1.73 | 2.04 | 0.89 | 0.76 | 0.02 | 0.09 | 0.42 | 0 |
| 4.65 | 0.80 | 1.54 | 2.04 | 2.49 | 1.62 | 0.61 | 0 | 0 | 0.11 | 0 |
| 4.75 | 0.97 | 1.33 | 2.19 | 2.13 | 2.49 | 0.56 | 0 | 0 | 0 | 0 |
| 4.85 | 1.14 | 1.06 | 1.76 | 1.68 | 2.26 | 0.80 | 0.03 | 0 | 0 | 0 |
| 4.95 | 1.13 | 0.85 | 1.34 | 1.37 | 1.17 | 0.64 | 0.19 | 0 | 0 | 0 |
| 5.05 | 1.05 | 0.74 | 1.12 | 1.28 | 0.42 | 0.17 | 0.56 | 0 | 0 | 0 |
| 5.15 | 0.99 | 0.73 | 0.98 | 1.10 | 0.13 | 0.06 | 0.40 | 0 | 0.01 | 0 |
| 5.25 | 0.94 | 0.74 | 0.90 | 0.74 | 0.02 | 0.16 | 0.17 | 0.14 | 0.08 | 0.01 |
| 5.35 | 0.95 | 0.71 | 0.79 | 0.48 | 0.03 | 0.29 | 0.43 | 0.63 | 0.27 | 0.04 |
| 5.45 | 0.96 | 0.71 | 0.64 | 0.37 | 0.32 | 0.28 | 1.00 | 1.55 | 0.66 | 0.36 |
| 5.55 | 1.06 | 0.80 | 0.52 | 0.35 | 1.25 | 0.20 | 1.01 | 2.52 | 1.05 | 1.68 |
| 5.65 | 1.13 | 1.00 | 0.47 | 0.39 | 2.51 | 0.31 | 0.60 | 3.04 | 0.92 | 3.52 |
| 5.75 | 1.06 | 1.10 | 0.50 | 0.57 | 1.88 | 0.37 | 0.24 | 2.28 | 0.57 | 2.75 |
| 5.85 | 0.92 | 1.12 | 0.68 | 0.72 | 1.08 | 0.56 | 0.27 | 0.73 | 0.43 | 1.59 |
| 5.95 | 0.83 | 1.22 | 0.94 | 0.95 | 1.16 | 0.88 | 0.33 | 0.10 | 0.18 | 0.69 |

At 675 K:

| r (Å) | O–O | O–Mo | O–La | O–Pr | Mo–Mo | Mo–La | Mo–Pr | La–La | La–Pr | Pr–Pr |
| --- | --- | --- | --- | --- | --- | --- | --- | --- | --- | --- |
| 1.35 | 0.01 | 0 | 0 | 0 | 0 | 0 | 0 | 0 | 0 | 0 |
| 1.45 | 0.30 | 0 | 0 | 0 | 0 | 0 | 0 | 0 | 0 | 0 |
| 1.55 | 0.26 | 0 | 0 | 0 | 0 | 0 | 0 | 0 | 0 | 0 |
| 1.65 | 0.04 | 1.75 | 0 | 0 | 0 | 0 | 0 | 0 | 0 | 0 |
| 1.75 | 0 | 8.98 | 0 | 0 | 0 | 0 | 0 | 0 | 0 | 0 |
| 1.85 | 0 | 6.42 | 0 | 0 | 0 | 0 | 0 | 0 | 0 | 0 |
| 1.95 | 0 | 3.52 | 0 | 0.14 | 0 | 0 | 0 | 0 | 0 | 0 |
| 2.05 | 0 | 1.88 | 0 | 0.63 | 0 | 0 | 0 | 0 | 0 | 0 |
| 2.15 | 0 | 0.68 | 0.18 | 1.52 | 0 | 0 | 0 | 0 | 0 | 0 |
| 2.25 | 0.03 | 0.25 | 1.20 | 3.11 | 0 | 0 | 0 | 0 | 0 | 0 |
| 2.35 | 0.19 | 0.14 | 3.59 | 4.31 | 0 | 0 | 0 | 0 | 0 | 0 |
| 2.45 | 0.58 | 0.10 | 5.17 | 4.44 | 0 | 0 | 0 | 0 | 0 | 0 |
| 2.55 | 1.15 | 0.10 | 4.57 | 3.35 | 0 | 0 | 0 | 0 | 0 | 0 |
| 2.65 | 1.92 | 0.12 | 3.13 | 2.02 | 0 | 0 | 0 | 0 | 0 | 0 |
| 2.75 | 2.65 | 0.17 | 1.81 | 1.16 | 0 | 0 | 0 | 0 | 0 | 0 |
| 2.85 | 2.71 | 0.22 | 0.94 | 0.74 | 0 | 0 | 0 | 0 | 0 | 0 |
| 2.95 | 2.20 | 0.25 | 0.53 | 0.54 | 0 | 0 | 0 | 0 | 0 | 0 |
| 3.05 | 1.62 | 0.38 | 0.32 | 0.45 | 0.06 | 0 | 0 | 0 | 0 | 0 |
| 3.15 | 1.12 | 0.47 | 0.23 | 0.40 | 0.96 | 0 | 0.02 | 0 | 0 | 0 |
| 3.25 | 0.85 | 0.59 | 0.19 | 0.36 | 2.48 | 0.04 | 0.18 | 0 | 0 | 0 |
| 3.35 | 0.69 | 0.61 | 0.18 | 0.23 | 1.08 | 0.34 | 0.89 | 0 | 0 | 0.01 |
| 3.45 | 0.67 | 0.72 | 0.16 | 0.17 | 0.15 | 1.66 | 1.80 | 0 | 0.03 | 0.20 |
| 3.55 | 0.75 | 0.79 | 0.20 | 0.14 | 0.01 | 3.28 | 2.14 | 0.10 | 0.34 | 1.24 |
| 3.65 | 0.84 | 0.76 | 0.25 | 0.13 | 0 | 3.90 | 2.05 | 0.56 | 1.49 | 4.56 |
| 3.75 | 0.87 | 0.69 | 0.32 | 0.21 | 0 | 3.16 | 1.92 | 1.70 | 3.77 | 6.57 |
| 3.85 | 0.87 | 0.70 | 0.41 | 0.35 | 0.13 | 3.24 | 1.70 | 2.42 | 5.89 | 7.46 |
| 3.95 | 0.88 | 0.83 | 0.51 | 0.49 | 0.43 | 3.55 | 1.88 | 2.73 | 6.90 | 5.74 |
| 4.05 | 0.92 | 1.03 | 0.66 | 0.63 | 1.15 | 3.71 | 2.45 | 2.46 | 5.70 | 3.30 |
| 4.15 | 0.97 | 1.31 | 0.80 | 0.76 | 1.95 | 2.77 | 2.87 | 2.40 | 3.66 | 1.08 |
| 4.25 | 0.97 | 1.54 | 0.99 | 0.95 | 2.44 | 1.84 | 2.25 | 2.28 | 2.30 | 0.10 |
| 4.35 | 0.96 | 1.68 | 1.19 | 1.12 | 2.21 | 1.13 | 1.14 | 1.71 | 1.42 | 0.02 |
| 4.45 | 0.92 | 1.71 | 1.44 | 1.42 | 1.80 | 0.87 | 0.51 | 1.08 | 0.93 | 0.01 |
| 4.55 | 0.87 | 1.72 | 1.72 | 1.82 | 1.41 | 0.68 | 0.12 | 0.46 | 0.55 | 0 |
| 4.65 | 0.89 | 1.52 | 1.87 | 2.10 | 1.75 | 0.60 | 0.04 | 0.15 | 0.30 | 0 |
| 4.75 | 0.96 | 1.30 | 1.97 | 2.09 | 2.08 | 0.55 | 0.03 | 0.03 | 0.08 | 0 |
| 4.85 | 1.04 | 1.11 | 1.73 | 1.78 | 1.68 | 0.60 | 0.08 | 0.02 | 0.02 | 0 |
| 4.95 | 1.09 | 0.94 | 1.41 | 1.50 | 1.31 | 0.55 | 0.20 | 0 | 0 | 0 |
| 5.05 | 1.07 | 0.79 | 1.21 | 1.31 | 0.77 | 0.37 | 0.36 | 0.02 | 0.01 | 0 |
| 5.15 | 1.03 | 0.74 | 1.04 | 1.07 | 0.35 | 0.21 | 0.37 | 0.07 | 0.06 | 0.03 |
| 5.25 | 1.01 | 0.74 | 0.96 | 0.81 | 0.19 | 0.19 | 0.36 | 0.23 | 0.15 | 0.03 |
| 5.35 | 0.98 | 0.74 | 0.83 | 0.63 | 0.28 | 0.26 | 0.49 | 0.77 | 0.28 | 0.27 |
| 5.45 | 1.01 | 0.77 | 0.66 | 0.47 | 0.64 | 0.25 | 0.74 | 1.48 | 0.54 | 0.71 |
| 5.55 | 1.04 | 0.84 | 0.58 | 0.46 | 1.15 | 0.28 | 0.76 | 2.19 | 0.79 | 1.48 |
| 5.65 | 1.05 | 0.97 | 0.55 | 0.46 | 1.61 | 0.30 | 0.67 | 2.43 | 0.78 | 2.48 |
| 5.75 | 1.02 | 1.06 | 0.57 | 0.58 | 1.63 | 0.37 | 0.44 | 2.01 | 0.65 | 2.32 |
| 5.85 | 0.96 | 1.11 | 0.70 | 0.73 | 1.40 | 0.49 | 0.32 | 1.28 | 0.49 | 1.71 |
| 5.95 | 0.90 | 1.20 | 0.90 | 0.90 | 1.43 | 0.64 | 0.33 | 0.45 | 0.30 | 1.12 |

At 1050 K:

| r (Å) | O–O | O–Mo | O–La | O–Pr | Mo–Mo | Mo–La | Mo–Pr | La–La | La–Pr | Pr–Pr |
| --- | --- | --- | --- | --- | --- | --- | --- | --- | --- | --- |
| 1.25 | 0.01 | 0 | 0 | 0 | 0 | 0 | 0 | 0 | 0 | 0 |
| 1.35 | 0.09 | 0 | 0 | 0 | 0 | 0 | 0 | 0 | 0 | 0 |
| 1.45 | 0.26 | 0 | 0 | 0 | 0 | 0 | 0 | 0 | 0 | 0 |
| 1.55 | 0.24 | 0.01 | 0 | 0 | 0 | 0 | 0 | 0 | 0 | 0 |
| 1.65 | 0.04 | 2.15 | 0 | 0 | 0 | 0 | 0 | 0 | 0 | 0 |
| 1.75 | 0 | 8.68 | 0 | 0 | 0 | 0 | 0 | 0 | 0 | 0 |
| 1.85 | 0 | 6.69 | 0 | 0.02 | 0 | 0 | 0 | 0 | 0 | 0 |
| 1.95 | 0 | 3.25 | 0 | 0.16 | 0 | 0 | 0 | 0 | 0 | 0 |
| 2.05 | 0 | 1.75 | 0.04 | 0.68 | 0 | 0 | 0 | 0 | 0 | 0 |
| 2.15 | 0.01 | 0.73 | 0.38 | 1.60 | 0 | 0 | 0 | 0 | 0 | 0 |
| 2.25 | 0.06 | 0.35 | 1.69 | 3.21 | 0 | 0 | 0 | 0 | 0 | 0 |
| 2.35 | 0.25 | 0.18 | 3.44 | 3.95 | 0 | 0 | 0 | 0 | 0 | 0 |
| 2.45 | 0.66 | 0.14 | 4.41 | 3.93 | 0 | 0 | 0 | 0 | 0 | 0 |
| 2.55 | 1.22 | 0.12 | 4.12 | 2.93 | 0 | 0 | 0 | 0 | 0 | 0 |
| 2.65 | 1.89 | 0.15 | 2.94 | 2.16 | 0 | 0 | 0 | 0 | 0 | 0 |
| 2.75 | 2.35 | 0.17 | 1.93 | 1.40 | 0 | 0 | 0 | 0 | 0 | 0 |
| 2.85 | 2.43 | 0.22 | 1.20 | 0.95 | 0 | 0 | 0 | 0 | 0 | 0 |
| 2.95 | 2.13 | 0.26 | 0.71 | 0.68 | 0 | 0 | 0 | 0 | 0 | 0 |
| 3.05 | 1.64 | 0.33 | 0.49 | 0.52 | 0.19 | 0 | 0.01 | 0 | 0 | 0 |
| 3.15 | 1.25 | 0.46 | 0.32 | 0.40 | 0.80 | 0 | 0.05 | 0 | 0 | 0 |
| 3.25 | 0.96 | 0.52 | 0.24 | 0.36 | 1.59 | 0.12 | 0.24 | 0 | 0 | 0.01 |
| 3.35 | 0.84 | 0.65 | 0.22 | 0.30 | 1.01 | 0.60 | 0.76 | 0.01 | 0.01 | 0.08 |
| 3.45 | 0.77 | 0.69 | 0.21 | 0.24 | 0.32 | 1.68 | 1.63 | 0.01 | 0.13 | 0.48 |
| 3.55 | 0.79 | 0.75 | 0.26 | 0.23 | 0.14 | 2.87 | 2.03 | 0.18 | 0.60 | 2.00 |
| 3.65 | 0.81 | 0.82 | 0.28 | 0.25 | 0.23 | 3.43 | 1.95 | 0.71 | 1.55 | 4.14 |
| 3.75 | 0.84 | 0.79 | 0.35 | 0.31 | 0.27 | 3.47 | 1.78 | 1.48 | 3.59 | 6.06 |
| 3.85 | 0.85 | 0.83 | 0.44 | 0.38 | 0.33 | 3.39 | 2.10 | 2.24 | 5.00 | 6.13 |
| 3.95 | 0.87 | 0.91 | 0.55 | 0.49 | 0.52 | 3.59 | 2.14 | 2.57 | 5.69 | 4.92 |
| 4.05 | 0.91 | 1.01 | 0.69 | 0.53 | 1.01 | 3.42 | 2.38 | 2.55 | 5.17 | 3.54 |
| 4.15 | 0.92 | 1.19 | 0.79 | 0.70 | 1.46 | 2.95 | 2.32 | 2.31 | 4.04 | 1.81 |
| 4.25 | 0.93 | 1.43 | 0.93 | 0.80 | 1.81 | 2.20 | 1.96 | 2.15 | 2.95 | 1.06 |
| 4.35 | 0.91 | 1.59 | 1.16 | 1.01 | 1.92 | 1.44 | 1.22 | 1.52 | 1.88 | 0.23 |
| 4.45 | 0.90 | 1.66 | 1.37 | 1.35 | 1.94 | 0.90 | 0.73 | 1.03 | 1.28 | 0.06 |
| 4.55 | 0.89 | 1.60 | 1.63 | 1.70 | 1.98 | 0.63 | 0.37 | 0.63 | 0.74 | 0.01 |
| 4.65 | 0.92 | 1.49 | 1.76 | 1.89 | 1.87 | 0.54 | 0.20 | 0.36 | 0.46 | 0.01 |
| 4.75 | 0.97 | 1.30 | 1.86 | 1.93 | 1.82 | 0.54 | 0.12 | 0.22 | 0.19 | 0 |
| 4.85 | 1.01 | 1.17 | 1.69 | 1.84 | 1.65 | 0.50 | 0.17 | 0.12 | 0.08 | 0 |
| 4.95 | 1.07 | 0.96 | 1.46 | 1.58 | 1.34 | 0.50 | 0.28 | 0.07 | 0.07 | 0 |
| 5.05 | 1.06 | 0.85 | 1.23 | 1.33 | 1.04 | 0.41 | 0.32 | 0.12 | 0.06 | 0.02 |
| 5.15 | 1.06 | 0.80 | 1.08 | 1.12 | 0.68 | 0.30 | 0.34 | 0.16 | 0.10 | 0.03 |
| 5.25 | 1.04 | 0.75 | 0.95 | 0.90 | 0.57 | 0.27 | 0.41 | 0.42 | 0.20 | 0.13 |
| 5.35 | 1.02 | 0.75 | 0.84 | 0.70 | 0.54 | 0.32 | 0.40 | 0.68 | 0.30 | 0.33 |
| 5.45 | 1.01 | 0.80 | 0.72 | 0.62 | 0.62 | 0.26 | 0.53 | 1.27 | 0.38 | 0.75 |
| 5.55 | 1.03 | 0.85 | 0.64 | 0.55 | 1.11 | 0.31 | 0.64 | 1.72 | 0.55 | 1.25 |
| 5.65 | 1.03 | 0.94 | 0.62 | 0.55 | 1.17 | 0.27 | 0.64 | 2.03 | 0.61 | 1.77 |
| 5.75 | 1.00 | 1.06 | 0.67 | 0.62 | 1.29 | 0.33 | 0.53 | 1.79 | 0.62 | 2.10 |
| 5.85 | 0.98 | 1.13 | 0.72 | 0.72 | 1.45 | 0.42 | 0.41 | 1.36 | 0.60 | 1.85 |
| 5.95 | 0.96 | 1.22 | 0.82 | 0.88 | 1.37 | 0.51 | 0.43 | 0.85 | 0.41 | 1.26 |

At 1450 K:

| r (Å) | O–O | O–Mo | O–La | O–Pr | Mo–Mo | Mo–La | Mo–Pr | La–La | La–Pr | Pr–Pr |
| --- | --- | --- | --- | --- | --- | --- | --- | --- | --- | --- |
| 1.25 | 0.02 | 0 | 0 | 0 | 0 | 0 | 0 | 0 | 0 | 0 |
| 1.35 | 0.16 | 0 | 0 | 0 | 0 | 0 | 0 | 0 | 0 | 0 |
| 1.45 | 0.30 | 0 | 0 | 0 | 0 | 0 | 0 | 0 | 0 | 0 |
| 1.55 | 0.19 | 0.07 | 0 | 0 | 0 | 0 | 0 | 0 | 0 | 0 |
| 1.65 | 0.05 | 2.56 | 0 | 0 | 0 | 0 | 0 | 0 | 0 | 0 |
| 1.75 | 0 | 9.17 | 0 | 0 | 0 | 0 | 0 | 0 | 0 | 0 |
| 1.85 | 0 | 6.82 | 0 | 0.02 | 0 | 0 | 0 | 0 | 0 | 0 |
| 1.95 | 0 | 2.64 | 0 | 0.16 | 0 | 0 | 0 | 0 | 0 | 0 |
| 2.05 | 0 | 1.14 | 0.15 | 0.66 | 0 | 0 | 0 | 0 | 0 | 0 |
| 2.15 | 0.03 | 0.48 | 0.66 | 1.80 | 0 | 0 | 0 | 0 | 0 | 0 |
| 2.25 | 0.09 | 0.31 | 2.06 | 3.06 | 0 | 0 | 0 | 0 | 0 | 0 |
| 2.35 | 0.29 | 0.20 | 3.35 | 3.49 | 0 | 0 | 0 | 0 | 0 | 0 |
| 2.45 | 0.61 | 0.18 | 3.94 | 3.44 | 0 | 0 | 0 | 0 | 0 | 0 |
| 2.55 | 1.18 | 0.17 | 3.39 | 2.77 | 0 | 0 | 0 | 0 | 0 | 0 |
| 2.65 | 1.75 | 0.21 | 2.65 | 2.09 | 0 | 0 | 0 | 0 | 0 | 0 |
| 2.75 | 2.14 | 0.25 | 1.89 | 1.53 | 0 | 0 | 0 | 0 | 0 | 0 |
| 2.85 | 2.23 | 0.29 | 1.28 | 1.13 | 0 | 0 | 0 | 0 | 0 | 0 |
| 2.95 | 2.09 | 0.35 | 0.92 | 0.77 | 0.01 | 0 | 0.01 | 0 | 0 | 0 |
| 3.05 | 1.78 | 0.37 | 0.69 | 0.63 | 0.03 | 0 | 0.03 | 0 | 0 | 0 |
| 3.15 | 1.44 | 0.47 | 0.52 | 0.56 | 0.10 | 0.09 | 0.11 | 0 | 0 | 0 |
| 3.25 | 1.15 | 0.57 | 0.44 | 0.45 | 0.16 | 0.27 | 0.37 | 0.01 | 0.01 | 0.03 |
| 3.35 | 1.00 | 0.67 | 0.38 | 0.43 | 0.22 | 0.80 | 0.92 | 0.03 | 0.04 | 0.25 |
| 3.45 | 0.86 | 0.77 | 0.37 | 0.39 | 0.33 | 1.59 | 1.53 | 0.14 | 0.24 | 1.15 |
| 3.55 | 0.82 | 0.81 | 0.37 | 0.38 | 0.37 | 2.22 | 1.76 | 0.40 | 0.91 | 2.25 |
| 3.65 | 0.81 | 0.87 | 0.41 | 0.42 | 0.61 | 2.76 | 1.88 | 0.91 | 1.81 | 4.03 |
| 3.75 | 0.79 | 0.86 | 0.42 | 0.44 | 0.77 | 3.40 | 2.09 | 1.59 | 3.27 | 4.69 |
| 3.85 | 0.82 | 0.91 | 0.50 | 0.46 | 1.05 | 3.62 | 2.30 | 2.19 | 4.11 | 4.70 |
| 3.95 | 0.80 | 0.93 | 0.57 | 0.48 | 1.13 | 4.07 | 2.40 | 2.42 | 4.50 | 4.50 |
| 4.05 | 0.85 | 1.03 | 0.65 | 0.50 | 1.13 | 3.78 | 2.33 | 2.30 | 4.71 | 3.31 |
| 4.15 | 0.83 | 1.11 | 0.82 | 0.60 | 1.26 | 3.20 | 1.84 | 2.02 | 3.93 | 2.41 |
| 4.25 | 0.86 | 1.28 | 0.90 | 0.75 | 1.55 | 2.44 | 1.51 | 1.62 | 3.35 | 1.56 |
| 4.35 | 0.86 | 1.43 | 1.08 | 0.87 | 1.39 | 1.82 | 1.07 | 1.21 | 2.14 | 1.04 |
| 4.45 | 0.88 | 1.50 | 1.28 | 1.15 | 1.44 | 1.18 | 0.77 | 1.05 | 1.51 | 0.45 |
| 4.55 | 0.91 | 1.46 | 1.47 | 1.36 | 1.80 | 0.90 | 0.51 | 0.75 | 1.08 | 0.22 |
| 4.65 | 0.94 | 1.40 | 1.59 | 1.59 | 1.60 | 0.58 | 0.37 | 0.45 | 0.71 | 0.06 |
| 4.75 | 0.99 | 1.29 | 1.63 | 1.63 | 1.72 | 0.45 | 0.30 | 0.41 | 0.57 | 0.03 |
| 4.85 | 1.01 | 1.14 | 1.58 | 1.63 | 1.60 | 0.39 | 0.29 | 0.36 | 0.28 | 0.02 |
| 4.95 | 1.03 | 0.99 | 1.43 | 1.58 | 1.45 | 0.39 | 0.28 | 0.34 | 0.26 | 0.05 |
| 5.05 | 1.04 | 0.89 | 1.31 | 1.38 | 1.40 | 0.36 | 0.21 | 0.32 | 0.18 | 0.04 |
| 5.15 | 1.06 | 0.81 | 1.11 | 1.20 | 1.19 | 0.34 | 0.26 | 0.40 | 0.16 | 0.11 |
| 5.25 | 1.05 | 0.78 | 0.98 | 1.08 | 1.16 | 0.31 | 0.32 | 0.56 | 0.23 | 0.25 |
| 5.35 | 1.06 | 0.79 | 0.89 | 0.94 | 1.02 | 0.29 | 0.34 | 0.73 | 0.27 | 0.38 |
| 5.45 | 1.05 | 0.82 | 0.80 | 0.85 | 1.17 | 0.32 | 0.44 | 1.01 | 0.34 | 0.66 |
| 5.55 | 1.05 | 0.90 | 0.74 | 0.75 | 1.32 | 0.28 | 0.48 | 1.26 | 0.38 | 1.19 |
| 5.65 | 1.06 | 1.01 | 0.72 | 0.72 | 1.32 | 0.30 | 0.54 | 1.48 | 0.41 | 1.49 |
| 5.75 | 1.07 | 1.07 | 0.72 | 0.75 | 1.35 | 0.30 | 0.58 | 1.58 | 0.43 | 1.71 |
| 5.85 | 1.06 | 1.14 | 0.79 | 0.78 | 1.24 | 0.31 | 0.53 | 1.32 | 0.45 | 1.51 |
| 5.95 | 1.04 | 1.21 | 0.87 | 0.86 | 1.09 | 0.32 | 0.58 | 1.04 | 0.41 | 1.21 |

At 1825 K:

| r (Å) | O–O | O–Mo | O–La | O–Pr | Mo–Mo | Mo–La | Mo–Pr | La–La | La–Pr | Pr–Pr |
| --- | --- | --- | --- | --- | --- | --- | --- | --- | --- | --- |
| 1.15 | 0.02 | 0 | 0 | 0 | 0 | 0 | 0 | 0 | 0 | 0 |
| 1.25 | 0.05 | 0 | 0 | 0 | 0 | 0 | 0 | 0 | 0 | 0 |
| 1.35 | 0.17 | 0 | 0 | 0 | 0 | 0 | 0 | 0 | 0 | 0 |
| 1.45 | 0.22 | 0 | 0 | 0 | 0 | 0 | 0 | 0 | 0 | 0 |
| 1.55 | 0.17 | 0.17 | 0 | 0 | 0 | 0 | 0 | 0 | 0 | 0 |
| 1.65 | 0.06 | 2.90 | 0 | 0 | 0 | 0 | 0 | 0 | 0 | 0 |
| 1.75 | 0.01 | 8.74 | 0 | 0.02 | 0 | 0 | 0 | 0 | 0 | 0 |
| 1.85 | 0 | 7.00 | 0 | 0.11 | 0 | 0 | 0 | 0 | 0 | 0 |
| 1.95 | 0 | 2.93 | 0.04 | 0.36 | 0 | 0 | 0 | 0 | 0 | 0 |
| 2.05 | 0.01 | 1.26 | 0.32 | 0.96 | 0 | 0 | 0 | 0 | 0 | 0 |
| 2.15 | 0.03 | 0.63 | 1.03 | 1.96 | 0 | 0 | 0 | 0 | 0 | 0 |
| 2.25 | 0.12 | 0.43 | 2.26 | 3.01 | 0 | 0 | 0 | 0 | 0 | 0 |
| 2.35 | 0.36 | 0.31 | 3.02 | 3.29 | 0 | 0 | 0 | 0 | 0 | 0 |
| 2.45 | 0.74 | 0.24 | 3.08 | 3.22 | 0 | 0 | 0 | 0 | 0 | 0 |
| 2.55 | 1.20 | 0.18 | 2.95 | 2.61 | 0 | 0 | 0 | 0 | 0 | 0 |
| 2.65 | 1.66 | 0.19 | 2.37 | 1.91 | 0 | 0 | 0 | 0 | 0 | 0 |
| 2.75 | 1.98 | 0.23 | 1.85 | 1.49 | 0 | 0 | 0 | 0 | 0 | 0 |
| 2.85 | 2.07 | 0.25 | 1.46 | 1.12 | 0.01 | 0 | 0.01 | 0 | 0 | 0 |
| 2.95 | 1.98 | 0.27 | 1.02 | 0.86 | 0.06 | 0.01 | 0.04 | 0 | 0 | 0 |
| 3.05 | 1.70 | 0.38 | 0.84 | 0.73 | 0.05 | 0.04 | 0.12 | 0 | 0 | 0 |
| 3.15 | 1.44 | 0.41 | 0.70 | 0.58 | 0.16 | 0.23 | 0.40 | 0 | 0.01 | 0 |
| 3.25 | 1.22 | 0.47 | 0.58 | 0.56 | 0.28 | 0.67 | 0.74 | 0.03 | 0.07 | 0.14 |
| 3.35 | 1.05 | 0.59 | 0.52 | 0.49 | 0.27 | 1.19 | 1.23 | 0.02 | 0.16 | 0.47 |
| 3.45 | 0.95 | 0.69 | 0.51 | 0.47 | 0.31 | 1.96 | 1.59 | 0.18 | 0.60 | 1.18 |
| 3.55 | 0.88 | 0.74 | 0.50 | 0.47 | 0.51 | 2.52 | 1.94 | 0.50 | 1.20 | 2.06 |
| 3.65 | 0.84 | 0.81 | 0.48 | 0.45 | 0.52 | 2.69 | 2.06 | 1.06 | 1.96 | 2.90 |
| 3.75 | 0.81 | 0.88 | 0.52 | 0.50 | 0.68 | 3.05 | 2.21 | 1.29 | 3.02 | 3.61 |
| 3.85 | 0.82 | 0.96 | 0.56 | 0.49 | 0.76 | 3.22 | 2.08 | 1.65 | 3.41 | 3.75 |
| 3.95 | 0.83 | 1.01 | 0.59 | 0.54 | 0.96 | 3.27 | 2.05 | 1.99 | 3.89 | 3.77 |
| 4.05 | 0.80 | 1.13 | 0.70 | 0.57 | 0.94 | 3.02 | 1.70 | 1.90 | 3.69 | 2.98 |
| 4.15 | 0.82 | 1.21 | 0.73 | 0.64 | 0.96 | 2.65 | 1.54 | 1.80 | 3.38 | 2.54 |
| 4.25 | 0.84 | 1.28 | 0.87 | 0.76 | 1.16 | 2.45 | 1.18 | 1.59 | 2.72 | 1.95 |
| 4.35 | 0.86 | 1.35 | 0.98 | 0.88 | 1.24 | 1.92 | 1.00 | 1.39 | 2.44 | 1.39 |
| 4.45 | 0.90 | 1.33 | 1.10 | 1.06 | 1.40 | 1.34 | 0.92 | 1.10 | 1.95 | 1.23 |
| 4.55 | 0.90 | 1.32 | 1.29 | 1.22 | 1.44 | 1.10 | 0.57 | 1.07 | 1.53 | 0.81 |
| 4.65 | 0.95 | 1.27 | 1.37 | 1.35 | 1.45 | 0.89 | 0.39 | 0.90 | 1.20 | 0.63 |
| 4.75 | 0.97 | 1.16 | 1.48 | 1.48 | 1.45 | 0.78 | 0.49 | 0.74 | 0.80 | 0.36 |
| 4.85 | 0.99 | 1.14 | 1.45 | 1.50 | 1.50 | 0.61 | 0.44 | 0.58 | 0.64 | 0.31 |
| 4.95 | 1.02 | 1.00 | 1.46 | 1.43 | 1.58 | 0.51 | 0.42 | 0.61 | 0.53 | 0.21 |
| 5.05 | 1.04 | 0.94 | 1.40 | 1.34 | 1.38 | 0.49 | 0.41 | 0.61 | 0.46 | 0.23 |
| 5.15 | 1.05 | 0.90 | 1.27 | 1.30 | 1.50 | 0.42 | 0.41 | 0.60 | 0.33 | 0.30 |
| 5.25 | 1.07 | 0.87 | 1.11 | 1.16 | 1.38 | 0.40 | 0.39 | 0.63 | 0.30 | 0.26 |
| 5.35 | 1.06 | 0.90 | 1.04 | 1.06 | 1.49 | 0.34 | 0.38 | 0.73 | 0.29 | 0.53 |
| 5.45 | 1.07 | 0.89 | 0.93 | 0.93 | 1.26 | 0.32 | 0.38 | 0.80 | 0.31 | 0.63 |
| 5.55 | 1.06 | 0.96 | 0.85 | 0.88 | 1.37 | 0.31 | 0.42 | 0.91 | 0.33 | 0.89 |
| 5.65 | 1.08 | 0.96 | 0.83 | 0.81 | 1.33 | 0.31 | 0.50 | 1.08 | 0.33 | 1.18 |
| 5.75 | 1.05 | 1.07 | 0.79 | 0.77 | 1.32 | 0.31 | 0.50 | 1.01 | 0.37 | 1.14 |
| 5.85 | 1.02 | 1.09 | 0.81 | 0.83 | 1.16 | 0.39 | 0.60 | 0.98 | 0.40 | 1.27 |
| 5.95 | 1.02 | 1.12 | 0.84 | 0.87 | 1.10 | 0.37 | 0.71 | 0.99 | 0.47 | 1.09 |

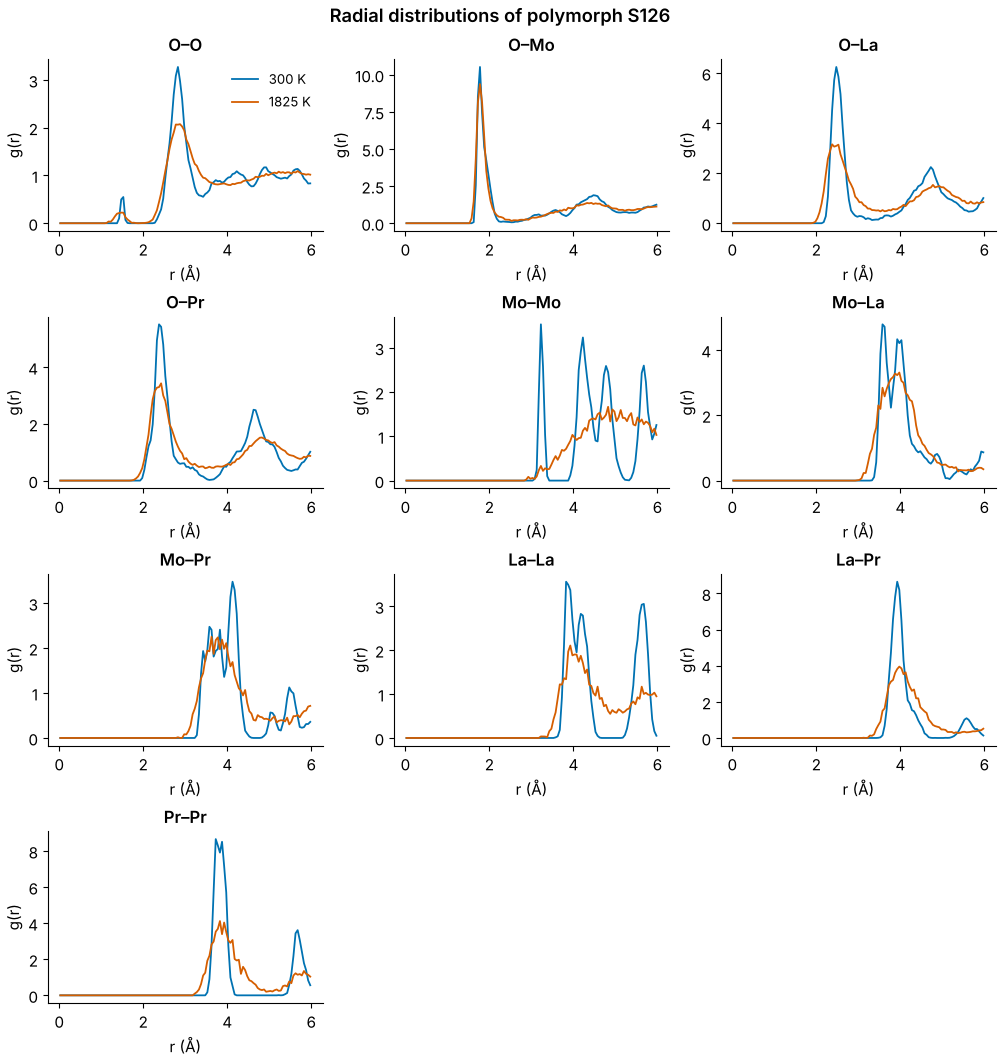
The radial distribution of each pair of elements in polymorph S126, at 300 and 1825 K.

The number of neighbours is the integral of 4πr²ρ g(r) out to the minimum after the first peak, on the finer steps. A peak under 0.8 doesn't count, and a pair is left out unless g(r), smoothed, then falls to under 1 and under 0.6 of the peak within the range gathered.

| T (K) | Pair | Peak (Å) | Height | Minimum (Å) | Of the second round the first | Of the first round the second |
| --- | --- | --- | --- | --- | --- | --- |
| 300 | O–O | 2.83 | 3.3 | 3.40 | 7.93 | 7.93 |
| 675 | O–O | 2.83 | 2.8 | 3.45 | 8.06 | 8.06 |
| 1050 | O–O | 2.83 | 2.4 | 3.50 | 8.27 | 8.27 |
| 1450 | O–O | 2.83 | 2.3 | 3.75 | 9.81 | 9.81 |
| 1825 | O–O | 2.88 | 2.1 | 4.10 | 11.89 | 11.89 |
| 300 | O–Mo | 1.78 | 10.5 | 2.55 | 0.81 | 4.86 |
| 675 | O–Mo | 1.78 | 9.6 | 2.55 | 0.81 | 4.87 |
| 1050 | O–Mo | 1.78 | 9.4 | 2.60 | 0.81 | 4.86 |
| 1450 | O–Mo | 1.78 | 10.0 | 2.55 | 0.76 | 4.58 |
| 1825 | O–Mo | 1.78 | 9.4 | 2.60 | 0.78 | 4.68 |
| 300 | O–La | 2.48 | 6.2 | 3.40 | 1.44 | 8.62 |
| 675 | O–La | 2.48 | 5.3 | 3.45 | 1.45 | 8.70 |
| 1050 | O–La | 2.48 | 4.5 | 3.40 | 1.43 | 8.60 |
| 1450 | O–La | 2.48 | 4.0 | 3.50 | 1.48 | 8.87 |
| 1825 | O–La | 2.38 | 3.2 | 3.65 | 1.52 | 9.15 |
| 300 | O–Pr | 2.38 | 5.5 | 3.60 | 1.12 | 8.99 |
| 675 | O–Pr | 2.43 | 4.7 | 3.60 | 1.12 | 8.97 |
| 1050 | O–Pr | 2.43 | 4.1 | 3.55 | 1.11 | 8.88 |
| 1450 | O–Pr | 2.38 | 3.6 | 3.50 | 1.10 | 8.76 |
| 1825 | O–Pr | 2.43 | 3.4 | 3.55 | 1.09 | 8.72 |
| 300 | Mo–Mo | 3.23 | 3.5 | 3.55 | 0.50 | 0.50 |
| 675 | Mo–Mo | 3.23 | 2.6 | 3.70 | 0.50 | 0.50 |
| 1050 | Mo–Mo | 3.28 | 1.7 | 3.60 | 0.43 | 0.43 |
| 1050 | Mo–La | 3.93 | 3.6 | 5.25 | 5.28 | 5.28 |
| 1450 | Mo–La | 3.93 | 4.2 | 5.60 | 5.68 | 5.68 |
| 1825 | Mo–La | 3.98 | 3.3 | 5.70 | 5.69 | 5.69 |
| 1050 | Mo–Pr | 4.03 | 2.4 | 4.80 | 2.49 | 3.32 |
| 1450 | Mo–Pr | 4.03 | 2.4 | 5.10 | 2.58 | 3.44 |
| 1825 | Mo–Pr | 3.78 | 2.2 | 5.50 | 2.83 | 3.78 |
| 300 | La–La | 3.83 | 3.6 | 4.80 | 3.00 | 3.00 |
| 675 | La–La | 3.93 | 2.9 | 4.95 | 3.00 | 3.00 |
| 1050 | La–La | 4.08 | 2.7 | 4.95 | 2.99 | 2.99 |
| 1450 | La–La | 3.98 | 2.6 | 5.05 | 2.99 | 2.99 |
| 1825 | La–La | 3.93 | 2.1 | 4.95 | 2.90 | 2.90 |
| 300 | La–Pr | 3.93 | 8.7 | 4.95 | 4.00 | 5.33 |
| 675 | La–Pr | 3.98 | 7.0 | 5.00 | 4.00 | 5.33 |
| 1050 | La–Pr | 3.98 | 5.9 | 5.00 | 4.00 | 5.33 |
| 1450 | La–Pr | 4.03 | 4.9 | 5.15 | 4.03 | 5.38 |
| 1825 | La–Pr | 3.98 | 4.0 | 5.40 | 4.13 | 5.50 |
| 300 | Pr–Pr | 3.73 | 8.7 | 4.35 | 3.33 | 3.33 |
| 675 | Pr–Pr | 3.83 | 7.8 | 4.60 | 3.33 | 3.33 |
| 1050 | Pr–Pr | 3.78 | 6.8 | 4.80 | 3.33 | 3.33 |
| 1450 | Pr–Pr | 3.78 | 5.0 | 4.85 | 3.33 | 3.33 |
| 1825 | Pr–Pr | 3.83 | 4.1 | 5.05 | 3.33 | 3.33 |

### Vibrational spectra

Each element's spectrum is the power of the Fourier transform of its velocities, in overlapping windows of 4 ps, with the frequencies corrected for the time step. For comparison the 1260 harmonic modes of the same box were found at 0 K by finite displacements, up to 28.7 THz, and none is imaginary beyond 0.3i THz. The difference between the two is from expansion and anharmonic motion.

The spectrum of O in 1/THz, smoothed by a Gaussian of σ = 0.30 THz, up to 32.8 THz and without the empty rows:

| THz | Harmonic | 300 K | 675 K | 1050 K | 1450 K | 1825 K |
| --- | --- | --- | --- | --- | --- | --- |
| 0.25 | 0.001 | 0.000 | 0.001 | 0.001 | 0.004 | 0.010 |
| 0.75 | 0.002 | 0.002 | 0.004 | 0.006 | 0.012 | 0.020 |
| 1.25 | 0.010 | 0.010 | 0.011 | 0.015 | 0.022 | 0.030 |
| 1.75 | 0.020 | 0.020 | 0.020 | 0.024 | 0.031 | 0.037 |
| 2.25 | 0.026 | 0.027 | 0.028 | 0.031 | 0.037 | 0.043 |
| 2.75 | 0.026 | 0.029 | 0.033 | 0.037 | 0.042 | 0.046 |
| 3.25 | 0.028 | 0.030 | 0.036 | 0.041 | 0.045 | 0.050 |
| 3.75 | 0.030 | 0.032 | 0.040 | 0.044 | 0.048 | 0.052 |
| 4.25 | 0.034 | 0.037 | 0.042 | 0.048 | 0.051 | 0.052 |
| 4.75 | 0.038 | 0.042 | 0.046 | 0.052 | 0.052 | 0.053 |
| 5.25 | 0.046 | 0.050 | 0.054 | 0.055 | 0.053 | 0.053 |
| 5.75 | 0.057 | 0.058 | 0.057 | 0.057 | 0.055 | 0.054 |
| 6.25 | 0.063 | 0.058 | 0.057 | 0.055 | 0.055 | 0.052 |
| 6.75 | 0.054 | 0.054 | 0.056 | 0.054 | 0.053 | 0.052 |
| 7.25 | 0.050 | 0.056 | 0.058 | 0.056 | 0.054 | 0.053 |
| 7.75 | 0.060 | 0.061 | 0.063 | 0.059 | 0.058 | 0.056 |
| 8.25 | 0.073 | 0.068 | 0.064 | 0.062 | 0.063 | 0.062 |
| 8.75 | 0.072 | 0.072 | 0.066 | 0.065 | 0.069 | 0.069 |
| 9.25 | 0.071 | 0.068 | 0.067 | 0.070 | 0.075 | 0.074 |
| 9.75 | 0.065 | 0.064 | 0.069 | 0.075 | 0.079 | 0.078 |
| 10.25 | 0.069 | 0.072 | 0.075 | 0.080 | 0.081 | 0.079 |
| 10.75 | 0.079 | 0.083 | 0.082 | 0.083 | 0.081 | 0.076 |
| 11.25 | 0.090 | 0.087 | 0.086 | 0.082 | 0.075 | 0.069 |
| 11.75 | 0.095 | 0.086 | 0.084 | 0.075 | 0.065 | 0.060 |
| 12.25 | 0.077 | 0.072 | 0.071 | 0.062 | 0.055 | 0.051 |
| 12.75 | 0.067 | 0.059 | 0.055 | 0.049 | 0.046 | 0.043 |
| 13.25 | 0.050 | 0.046 | 0.044 | 0.042 | 0.040 | 0.037 |
| 13.75 | 0.036 | 0.040 | 0.038 | 0.037 | 0.035 | 0.033 |
| 14.25 | 0.029 | 0.036 | 0.033 | 0.033 | 0.031 | 0.028 |
| 14.75 | 0.029 | 0.030 | 0.028 | 0.029 | 0.028 | 0.025 |
| 15.25 | 0.027 | 0.027 | 0.027 | 0.026 | 0.025 | 0.023 |
| 15.75 | 0.029 | 0.027 | 0.028 | 0.024 | 0.022 | 0.020 |
| 16.25 | 0.041 | 0.031 | 0.026 | 0.022 | 0.018 | 0.018 |
| 16.75 | 0.036 | 0.024 | 0.021 | 0.019 | 0.016 | 0.016 |
| 17.25 | 0.004 | 0.014 | 0.017 | 0.018 | 0.014 | 0.015 |
| 17.75 | 0.007 | 0.014 | 0.016 | 0.017 | 0.014 | 0.014 |
| 18.25 | 0.015 | 0.016 | 0.017 | 0.017 | 0.013 | 0.013 |
| 18.75 | 0.016 | 0.019 | 0.019 | 0.016 | 0.012 | 0.013 |
| 19.25 | 0.030 | 0.023 | 0.018 | 0.015 | 0.012 | 0.012 |
| 19.75 | 0.024 | 0.017 | 0.014 | 0.014 | 0.012 | 0.013 |
| 20.25 | 0.005 | 0.008 | 0.010 | 0.013 | 0.013 | 0.013 |
| 20.75 | 0.001 | 0.006 | 0.009 | 0.013 | 0.014 | 0.014 |
| 21.25 | 0.000 | 0.008 | 0.011 | 0.015 | 0.015 | 0.015 |
| 21.75 | 0.006 | 0.014 | 0.017 | 0.018 | 0.017 | 0.017 |
| 22.25 | 0.024 | 0.023 | 0.023 | 0.020 | 0.020 | 0.019 |
| 22.75 | 0.034 | 0.030 | 0.025 | 0.020 | 0.022 | 0.020 |
| 23.25 | 0.030 | 0.026 | 0.020 | 0.019 | 0.023 | 0.022 |
| 23.75 | 0.018 | 0.016 | 0.017 | 0.020 | 0.024 | 0.023 |
| 24.25 | 0.013 | 0.018 | 0.021 | 0.022 | 0.024 | 0.024 |
| 24.75 | 0.018 | 0.026 | 0.025 | 0.021 | 0.023 | 0.023 |
| 25.25 | 0.024 | 0.024 | 0.018 | 0.019 | 0.021 | 0.022 |
| 25.75 | 0.027 | 0.016 | 0.015 | 0.018 | 0.020 | 0.021 |
| 26.25 | 0.015 | 0.016 | 0.017 | 0.020 | 0.020 | 0.020 |
| 26.75 | 0.016 | 0.020 | 0.023 | 0.023 | 0.019 | 0.019 |
| 27.25 | 0.032 | 0.027 | 0.024 | 0.021 | 0.016 | 0.016 |
| 27.75 | 0.016 | 0.019 | 0.021 | 0.015 | 0.011 | 0.012 |
| 28.25 | 0.024 | 0.024 | 0.015 | 0.010 | 0.009 | 0.010 |
| 28.75 | 0.019 | 0.011 | 0.005 | 0.006 | 0.008 | 0.007 |
| 29.25 | 0.002 | 0.002 | 0.002 | 0.004 | 0.006 | 0.004 |
| 29.75 | 0.000 | 0.001 | 0.001 | 0.002 | 0.004 | 0.003 |
| 30.25 | 0.000 | 0.001 | 0.001 | 0.001 | 0.002 | 0.002 |
| 30.75 | 0.000 | 0.000 | 0.001 | 0.001 | 0.001 | 0.002 |
| 31.25 | 0.000 | 0.000 | 0.001 | 0.001 | 0.001 | 0.001 |
| 31.75 | 0.000 | 0.000 | 0.000 | 0.001 | 0.001 | 0.001 |
| 32.25 | 0.000 | 0.000 | 0.000 | 0.001 | 0.001 | 0.001 |
| 32.75 | 0.000 | 0.000 | 0.000 | 0.001 | 0.001 | 0.001 |

The spectrum of Mo in 1/THz, smoothed by a Gaussian of σ = 0.30 THz, up to 32.8 THz and without the empty rows:

| THz | Harmonic | 300 K | 675 K | 1050 K | 1450 K | 1825 K |
| --- | --- | --- | --- | --- | --- | --- |
| 0.25 | 0.005 | 0.001 | 0.002 | 0.004 | 0.011 | 0.023 |
| 0.75 | 0.009 | 0.009 | 0.014 | 0.021 | 0.039 | 0.063 |
| 1.25 | 0.051 | 0.044 | 0.049 | 0.062 | 0.082 | 0.105 |
| 1.75 | 0.100 | 0.094 | 0.094 | 0.103 | 0.120 | 0.134 |
| 2.25 | 0.123 | 0.127 | 0.134 | 0.132 | 0.142 | 0.144 |
| 2.75 | 0.132 | 0.147 | 0.150 | 0.150 | 0.152 | 0.143 |
| 3.25 | 0.140 | 0.150 | 0.153 | 0.152 | 0.150 | 0.133 |
| 3.75 | 0.141 | 0.140 | 0.143 | 0.136 | 0.135 | 0.115 |
| 4.25 | 0.134 | 0.127 | 0.117 | 0.116 | 0.109 | 0.096 |
| 4.75 | 0.107 | 0.102 | 0.094 | 0.094 | 0.085 | 0.078 |
| 5.25 | 0.079 | 0.078 | 0.078 | 0.076 | 0.069 | 0.064 |
| 5.75 | 0.066 | 0.066 | 0.065 | 0.064 | 0.058 | 0.054 |
| 6.25 | 0.059 | 0.054 | 0.052 | 0.052 | 0.046 | 0.046 |
| 6.75 | 0.044 | 0.042 | 0.045 | 0.047 | 0.038 | 0.038 |
| 7.25 | 0.031 | 0.044 | 0.052 | 0.046 | 0.033 | 0.035 |
| 7.75 | 0.058 | 0.060 | 0.054 | 0.042 | 0.032 | 0.032 |
| 8.25 | 0.064 | 0.049 | 0.041 | 0.036 | 0.032 | 0.033 |
| 8.75 | 0.036 | 0.037 | 0.035 | 0.034 | 0.035 | 0.036 |
| 9.25 | 0.032 | 0.031 | 0.035 | 0.034 | 0.037 | 0.039 |
| 9.75 | 0.027 | 0.029 | 0.034 | 0.036 | 0.039 | 0.040 |
| 10.25 | 0.028 | 0.033 | 0.036 | 0.039 | 0.038 | 0.038 |
| 10.75 | 0.032 | 0.036 | 0.038 | 0.040 | 0.037 | 0.034 |
| 11.25 | 0.034 | 0.036 | 0.038 | 0.038 | 0.033 | 0.030 |
| 11.75 | 0.036 | 0.034 | 0.035 | 0.032 | 0.025 | 0.024 |
| 12.25 | 0.027 | 0.027 | 0.027 | 0.023 | 0.018 | 0.017 |
| 12.75 | 0.024 | 0.021 | 0.019 | 0.015 | 0.013 | 0.012 |
| 13.25 | 0.015 | 0.013 | 0.011 | 0.011 | 0.009 | 0.010 |
| 13.75 | 0.008 | 0.007 | 0.007 | 0.008 | 0.007 | 0.008 |
| 14.25 | 0.004 | 0.005 | 0.005 | 0.006 | 0.006 | 0.007 |
| 14.75 | 0.003 | 0.004 | 0.004 | 0.005 | 0.005 | 0.007 |
| 15.25 | 0.003 | 0.003 | 0.004 | 0.005 | 0.005 | 0.006 |
| 15.75 | 0.002 | 0.003 | 0.004 | 0.005 | 0.005 | 0.006 |
| 16.25 | 0.003 | 0.003 | 0.004 | 0.005 | 0.006 | 0.006 |
| 16.75 | 0.003 | 0.003 | 0.005 | 0.006 | 0.006 | 0.006 |
| 17.25 | 0.001 | 0.005 | 0.006 | 0.007 | 0.007 | 0.007 |
| 17.75 | 0.005 | 0.008 | 0.008 | 0.009 | 0.007 | 0.007 |
| 18.25 | 0.012 | 0.011 | 0.010 | 0.010 | 0.008 | 0.008 |
| 18.75 | 0.012 | 0.013 | 0.012 | 0.010 | 0.008 | 0.008 |
| 19.25 | 0.020 | 0.015 | 0.012 | 0.011 | 0.009 | 0.009 |
| 19.75 | 0.016 | 0.012 | 0.010 | 0.010 | 0.010 | 0.010 |
| 20.25 | 0.004 | 0.007 | 0.008 | 0.010 | 0.011 | 0.011 |
| 20.75 | 0.001 | 0.006 | 0.008 | 0.012 | 0.012 | 0.012 |
| 21.25 | 0.000 | 0.008 | 0.011 | 0.014 | 0.014 | 0.014 |
| 21.75 | 0.006 | 0.014 | 0.017 | 0.017 | 0.017 | 0.016 |
| 22.25 | 0.026 | 0.023 | 0.023 | 0.019 | 0.020 | 0.019 |
| 22.75 | 0.034 | 0.029 | 0.025 | 0.019 | 0.023 | 0.021 |
| 23.25 | 0.031 | 0.026 | 0.019 | 0.019 | 0.025 | 0.023 |
| 23.75 | 0.021 | 0.017 | 0.016 | 0.020 | 0.026 | 0.024 |
| 24.25 | 0.016 | 0.017 | 0.016 | 0.019 | 0.025 | 0.024 |
| 24.75 | 0.019 | 0.016 | 0.016 | 0.017 | 0.023 | 0.022 |
| 25.25 | 0.014 | 0.014 | 0.013 | 0.015 | 0.018 | 0.018 |
| 25.75 | 0.010 | 0.014 | 0.013 | 0.014 | 0.014 | 0.015 |
| 26.25 | 0.012 | 0.013 | 0.012 | 0.013 | 0.011 | 0.012 |
| 26.75 | 0.011 | 0.011 | 0.012 | 0.012 | 0.009 | 0.010 |
| 27.25 | 0.015 | 0.012 | 0.014 | 0.011 | 0.007 | 0.009 |
| 27.75 | 0.009 | 0.013 | 0.016 | 0.010 | 0.006 | 0.007 |
| 28.25 | 0.022 | 0.021 | 0.012 | 0.008 | 0.006 | 0.007 |
| 28.75 | 0.017 | 0.009 | 0.004 | 0.005 | 0.007 | 0.005 |
| 29.25 | 0.002 | 0.001 | 0.002 | 0.003 | 0.005 | 0.003 |
| 29.75 | 0.000 | 0.001 | 0.001 | 0.002 | 0.003 | 0.002 |
| 30.25 | 0.000 | 0.000 | 0.001 | 0.001 | 0.001 | 0.001 |
| 30.75 | 0.000 | 0.000 | 0.000 | 0.001 | 0.001 | 0.001 |
| 31.25 | 0.000 | 0.000 | 0.000 | 0.000 | 0.001 | 0.001 |
| 31.75 | 0.000 | 0.000 | 0.000 | 0.000 | 0.000 | 0.001 |

The spectrum of La in 1/THz, smoothed by a Gaussian of σ = 0.30 THz, up to 32.8 THz and without the empty rows:

| THz | Harmonic | 300 K | 675 K | 1050 K | 1450 K | 1825 K |
| --- | --- | --- | --- | --- | --- | --- |
| 0.25 | 0.007 | 0.002 | 0.003 | 0.004 | 0.010 | 0.025 |
| 0.75 | 0.011 | 0.013 | 0.021 | 0.028 | 0.043 | 0.082 |
| 1.25 | 0.052 | 0.055 | 0.063 | 0.081 | 0.107 | 0.161 |
| 1.75 | 0.101 | 0.115 | 0.119 | 0.141 | 0.187 | 0.226 |
| 2.25 | 0.169 | 0.181 | 0.207 | 0.218 | 0.246 | 0.257 |
| 2.75 | 0.243 | 0.257 | 0.279 | 0.292 | 0.272 | 0.249 |
| 3.25 | 0.280 | 0.280 | 0.281 | 0.280 | 0.249 | 0.216 |
| 3.75 | 0.253 | 0.240 | 0.234 | 0.218 | 0.203 | 0.172 |
| 4.25 | 0.206 | 0.196 | 0.179 | 0.173 | 0.160 | 0.136 |
| 4.75 | 0.172 | 0.164 | 0.152 | 0.142 | 0.128 | 0.112 |
| 5.25 | 0.140 | 0.140 | 0.132 | 0.116 | 0.104 | 0.088 |
| 5.75 | 0.117 | 0.115 | 0.100 | 0.086 | 0.076 | 0.064 |
| 6.25 | 0.081 | 0.075 | 0.065 | 0.058 | 0.052 | 0.046 |
| 6.75 | 0.046 | 0.043 | 0.040 | 0.037 | 0.035 | 0.033 |
| 7.25 | 0.023 | 0.025 | 0.026 | 0.024 | 0.024 | 0.024 |
| 7.75 | 0.014 | 0.017 | 0.018 | 0.017 | 0.017 | 0.017 |
| 8.25 | 0.014 | 0.014 | 0.013 | 0.013 | 0.013 | 0.013 |
| 8.75 | 0.011 | 0.011 | 0.011 | 0.010 | 0.011 | 0.011 |
| 9.25 | 0.008 | 0.008 | 0.008 | 0.008 | 0.008 | 0.009 |
| 9.75 | 0.005 | 0.005 | 0.006 | 0.007 | 0.007 | 0.007 |
| 10.25 | 0.004 | 0.005 | 0.005 | 0.006 | 0.006 | 0.006 |
| 10.75 | 0.004 | 0.005 | 0.005 | 0.005 | 0.006 | 0.006 |
| 11.25 | 0.004 | 0.004 | 0.005 | 0.005 | 0.005 | 0.005 |
| 11.75 | 0.004 | 0.004 | 0.004 | 0.004 | 0.004 | 0.004 |
| 12.25 | 0.003 | 0.004 | 0.004 | 0.003 | 0.004 | 0.004 |
| 12.75 | 0.003 | 0.003 | 0.003 | 0.003 | 0.003 | 0.003 |
| 13.25 | 0.002 | 0.003 | 0.003 | 0.002 | 0.003 | 0.003 |
| 13.75 | 0.002 | 0.002 | 0.002 | 0.002 | 0.002 | 0.002 |
| 14.25 | 0.002 | 0.002 | 0.002 | 0.002 | 0.002 | 0.002 |
| 14.75 | 0.002 | 0.002 | 0.002 | 0.002 | 0.002 | 0.002 |
| 15.25 | 0.001 | 0.001 | 0.001 | 0.001 | 0.001 | 0.002 |
| 15.75 | 0.001 | 0.001 | 0.001 | 0.001 | 0.001 | 0.001 |
| 16.25 | 0.001 | 0.001 | 0.001 | 0.001 | 0.001 | 0.001 |
| 16.75 | 0.001 | 0.001 | 0.001 | 0.001 | 0.001 | 0.001 |
| 17.25 | 0.000 | 0.000 | 0.001 | 0.001 | 0.001 | 0.001 |
| 17.75 | 0.000 | 0.000 | 0.001 | 0.001 | 0.001 | 0.001 |
| 18.25 | 0.000 | 0.000 | 0.001 | 0.001 | 0.001 | 0.001 |
| 18.75 | 0.000 | 0.000 | 0.001 | 0.001 | 0.001 | 0.001 |
| 19.25 | 0.001 | 0.001 | 0.000 | 0.000 | 0.000 | 0.001 |
| 19.75 | 0.000 | 0.000 | 0.000 | 0.000 | 0.000 | 0.001 |

The spectrum of Pr in 1/THz, smoothed by a Gaussian of σ = 0.30 THz, up to 32.8 THz and without the empty rows:

| THz | Harmonic | 300 K | 675 K | 1050 K | 1450 K | 1825 K |
| --- | --- | --- | --- | --- | --- | --- |
| 0.25 | 0.007 | 0.002 | 0.003 | 0.004 | 0.008 | 0.020 |
| 0.75 | 0.013 | 0.014 | 0.024 | 0.028 | 0.038 | 0.070 |
| 1.25 | 0.057 | 0.058 | 0.067 | 0.075 | 0.095 | 0.137 |
| 1.75 | 0.110 | 0.115 | 0.119 | 0.124 | 0.166 | 0.196 |
| 2.25 | 0.167 | 0.177 | 0.196 | 0.202 | 0.232 | 0.236 |
| 2.75 | 0.215 | 0.244 | 0.246 | 0.265 | 0.263 | 0.233 |
| 3.25 | 0.237 | 0.253 | 0.256 | 0.259 | 0.233 | 0.202 |
| 3.75 | 0.223 | 0.210 | 0.216 | 0.207 | 0.182 | 0.174 |
| 4.25 | 0.174 | 0.163 | 0.158 | 0.166 | 0.150 | 0.150 |
| 4.75 | 0.143 | 0.147 | 0.145 | 0.145 | 0.142 | 0.127 |
| 5.25 | 0.155 | 0.156 | 0.148 | 0.137 | 0.131 | 0.106 |
| 5.75 | 0.150 | 0.143 | 0.127 | 0.112 | 0.102 | 0.083 |
| 6.25 | 0.114 | 0.103 | 0.088 | 0.077 | 0.066 | 0.058 |
| 6.75 | 0.080 | 0.063 | 0.052 | 0.047 | 0.040 | 0.040 |
| 7.25 | 0.033 | 0.030 | 0.030 | 0.029 | 0.027 | 0.029 |
| 7.75 | 0.015 | 0.019 | 0.020 | 0.020 | 0.019 | 0.021 |
| 8.25 | 0.015 | 0.015 | 0.015 | 0.014 | 0.015 | 0.016 |
| 8.75 | 0.011 | 0.012 | 0.012 | 0.012 | 0.012 | 0.013 |
| 9.25 | 0.009 | 0.009 | 0.009 | 0.010 | 0.010 | 0.011 |
| 9.75 | 0.006 | 0.007 | 0.008 | 0.009 | 0.009 | 0.009 |
| 10.25 | 0.006 | 0.007 | 0.007 | 0.008 | 0.008 | 0.008 |
| 10.75 | 0.005 | 0.006 | 0.007 | 0.007 | 0.007 | 0.007 |
| 11.25 | 0.005 | 0.006 | 0.006 | 0.006 | 0.006 | 0.006 |
| 11.75 | 0.005 | 0.005 | 0.005 | 0.005 | 0.005 | 0.005 |
| 12.25 | 0.004 | 0.004 | 0.004 | 0.004 | 0.004 | 0.005 |
| 12.75 | 0.004 | 0.004 | 0.004 | 0.003 | 0.004 | 0.004 |
| 13.25 | 0.003 | 0.003 | 0.003 | 0.003 | 0.003 | 0.004 |
| 13.75 | 0.002 | 0.003 | 0.003 | 0.003 | 0.003 | 0.003 |
| 14.25 | 0.003 | 0.003 | 0.003 | 0.003 | 0.003 | 0.003 |
| 14.75 | 0.003 | 0.003 | 0.002 | 0.002 | 0.002 | 0.002 |
| 15.25 | 0.003 | 0.002 | 0.002 | 0.002 | 0.002 | 0.002 |
| 15.75 | 0.003 | 0.002 | 0.002 | 0.002 | 0.002 | 0.002 |
| 16.25 | 0.005 | 0.003 | 0.002 | 0.001 | 0.001 | 0.002 |
| 16.75 | 0.002 | 0.002 | 0.001 | 0.001 | 0.001 | 0.001 |
| 17.25 | 0.000 | 0.001 | 0.001 | 0.001 | 0.001 | 0.001 |
| 17.75 | 0.000 | 0.001 | 0.001 | 0.001 | 0.001 | 0.001 |
| 18.25 | 0.000 | 0.001 | 0.001 | 0.001 | 0.001 | 0.001 |
| 18.75 | 0.000 | 0.001 | 0.001 | 0.001 | 0.001 | 0.001 |
| 19.25 | 0.001 | 0.001 | 0.001 | 0.001 | 0.001 | 0.001 |
| 19.75 | 0.001 | 0.001 | 0.001 | 0.001 | 0.000 | 0.001 |
| 20.25 | 0.000 | 0.000 | 0.000 | 0.000 | 0.000 | 0.001 |

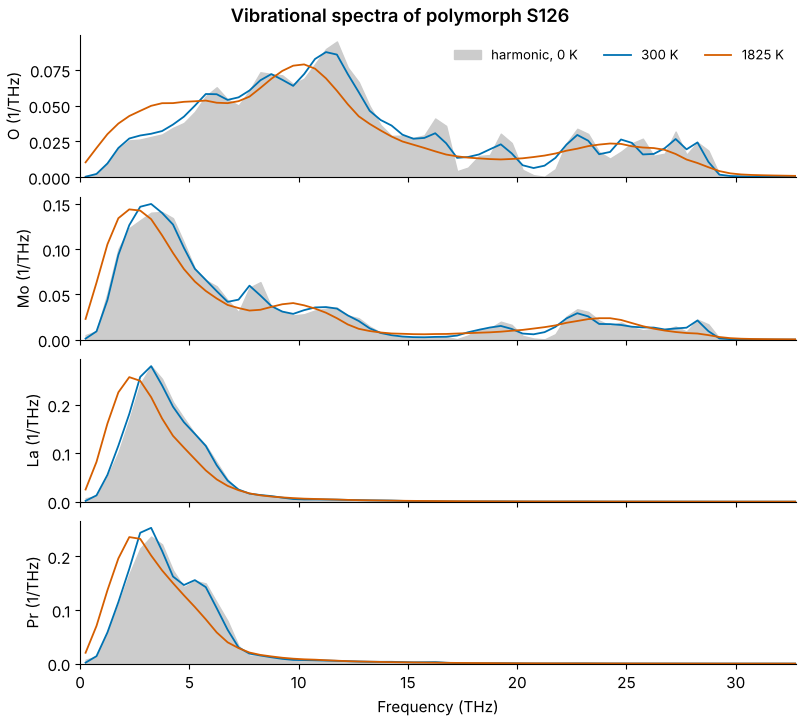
Each element's vibrational spectrum in polymorph S126, from its velocities at 300 and 1825 K, over the harmonic spectrum of the same box at 0 K (grey). Each curve has an area of 1.

Each element's mean frequency is the first moment of its spectrum before smoothing, from 0.2 THz to a quarter above the highest harmonic mode. Broad tails count in it, so it can rise while the peaks fall. The table has it in THz, with the error from the scatter between parts of the run, and its change from the harmonic one.

| Element | Harmonic | 300 K | 675 K | 1050 K | 1450 K | 1825 K |
| --- | --- | --- | --- | --- | --- | --- |
| O | 12.48 | 12.42 ± 0.10 (−0.5%) | 12.15 ± 0.03 (−2.7%) | 11.92 ± 0.05 (−4.5%) | 11.70 ± 0.05 (−6.2%) | 11.45 ± 0.03 (−8.2%) |
| Mo | 8.54 | 8.59 ± 0.15 (+0.6%) | 8.39 ± 0.06 (−1.8%) | 8.30 ± 0.04 (−2.8%) | 8.22 ± 0.06 (−3.7%) | 8.05 ± 0.07 (−5.7%) |
| La | 4.11 | 4.10 ± 0.04 (−0.1%) | 4.01 ± 0.02 (−2.3%) | 3.90 ± 0.04 (−5.1%) | 3.76 ± 0.03 (−8.5%) | 3.54 ± 0.04 (−13.7%) |
| Pr | 4.36 | 4.31 ± 0.04 (−1.0%) | 4.21 ± 0.02 (−3.3%) | 4.12 ± 0.05 (−5.4%) | 3.98 ± 0.02 (−8.7%) | 3.84 ± 0.03 (−11.9%) |

In the heating the potential warned, for 94% of the configurations, that its answers are less reliable.

In the runs beside the melt the potential warned, for 90% of the configurations, that its answers are less reliable.

In the runs at fixed temperatures the potential warned, for 99% of the configurations, that its answers are less reliable.

